# Simulated properties of Li4Fe2SnBr14, polymorph S212

The nominal charges in Li4Fe2SnBr14 are Li +1, Fe +3, Sn +4 and Br -1. A structure search gave the polymorphs and their orderings their names. “The learned potential” is the interatomic potential of that search. These logs supplement a report on the compound, whose other calculations supply the inputs that aren't derived here.

S212, an ordered state, as relaxed in r²SCAN+rVV10 with no U, in fractional coordinates:
P-1; a 6.802, b 7.396, c 13.400, α 91.6, β 103.5, γ 115.7
Li 2i 0.900 0.077 0.711
Li 2i 0.461 0.052 0.861
Fe 2i 0.645 0.808 0.383
Sn 1a 0.000 0.000 0.000
Br 2i 0.847 0.122 0.329
Br 2i 0.858 0.633 0.380
Br 2i 0.577 0.806 0.545
Br 2i 0.669 0.821 0.828
Br 2i 0.192 0.774 0.962
Br 2i 0.764 0.731 0.103
Br 2i 0.704 0.335 0.748
Li has 6 Br at 2.61–2.85 Å; Fe has 4 Br at 2.32–2.37 Å; Sn has 6 Br at 2.62–2.64 Å.
By those neighbours, the Li polyhedra share edges with one another and form chains; no two Fe share an anion; no two Sn share an anion. All the bonds between cations and anions together form sheets.

A calculation below may use another cell or other axes, or relax the structure again.

## The Hubbard U of Li4Fe2SnBr14, polymorph S212

Semilocal functionals spread the electrons of a partly filled d or f shell too far, because each electron partly repels itself. DFT+U adds a penalty on fractional occupations of that shell, and its strength U has to come from somewhere. Here it is calculated in two ways, in VASP 6.6.1 with r²SCAN.

The structure is polymorph S212. These are its lattice vectors in Å, and its atoms with their fractional coordinates:

```
   6.8018   -0.0152   -0.0107
  -3.1935    6.6712    0.0155
  -3.1235   -1.9485   12.8840
1 Li 0.8998 0.0771 0.7114
2 Li 0.1002 0.9229 0.2886
3 Li 0.4614 0.0523 0.8612
4 Li 0.5386 0.9477 0.1388
5 Fe 0.6447 0.8079 0.3830
6 Fe 0.3553 0.1921 0.6170
7 Br 0.8474 0.1224 0.3290
8 Br 0.8581 0.6327 0.3797
9 Br 0.1526 0.8776 0.6710
10 Br 0.1419 0.3673 0.6203
11 Br 0.5769 0.8064 0.5451
12 Br 0.4231 0.1936 0.4549
13 Br 0.6694 0.8212 0.8285
14 Br 0.1923 0.7737 0.9616
15 Br 0.8077 0.2263 0.0384
16 Br 0.7643 0.7312 0.1030
17 Br 0.2357 0.2688 0.8970
18 Br 0.7035 0.3353 0.7485
19 Br 0.3306 0.1788 0.1715
20 Br 0.2965 0.6647 0.2515
21 Sn 0.0000 0.0000 0.0000
```

### The U that matches a hybrid functional

A hybrid functional removes part of the same self-interaction error as a U does, with no parameter for each element. So one way to fix U is to ask at which value r²SCAN+U leaves the same moment on the open shell as HSE06 does. That moment measures how far the shell's electrons are shared with its neighbours. All these runs have the cell of 21 atoms, a 2×2×1 k-mesh and a cutoff of 500 eV, so that they can be compared directly. The U has Dudarev's form, in which it stands for U − J. Every run starts from the orbitals at U = 4 eV, directly or through its neighbours in U, and is restarted if it doesn't settle, sometimes from free atoms. The inputs shown are excerpts, and the cycles shown are the last start's last. HSE06 has PRECFOCK = Fast. In the tables of moments, ion 5 is Fe, ion 6 is Fe.

#### r²SCAN+U at U = 0 eV

```
DAV:   9    -0.281698743848E+03    0.37944E-04   -0.23191E-04  2505   0.187E-01    0.250E-02
DAV:  10    -0.281698745442E+03   -0.15936E-05   -0.20184E-05  1365   0.325E-02
   1 F= -.28169875E+03 E0= -.28169875E+03  d E =-.106814E-19  mag=    10.0000

 magnetization (x)
# of ion       s       p       d       f       tot
    5        0.019   0.048   3.749  -0.000   3.816
    6        0.019   0.048   3.749  -0.000   3.816
```

| Spin | Highest filled level (eV) | Lowest empty level (eV) |
| --- | --- | --- |
| 1 | -0.2512 | 1.8506 |
| 2 | -0.4586 | 1.3065 |

The gap is 1.3065 − (-0.2512) = 1.5577 eV.

#### r²SCAN+U at U = 2 eV

```
DAV:   9    -0.279709044578E+03   -0.11210E-03   -0.17654E-04  2670   0.170E-01    0.993E-02
DAV:  10    -0.279709060777E+03   -0.16198E-04   -0.18180E-05  1440   0.384E-02
   1 F= -.27970906E+03 E0= -.27970906E+03  d E =-.333937E-24  mag=    10.0000

 magnetization (x)
# of ion       s       p       d       f       tot
    5        0.020   0.048   3.883  -0.000   3.951
    6        0.020   0.048   3.883  -0.000   3.951
```

| Spin | Highest filled level (eV) | Lowest empty level (eV) |
| --- | --- | --- |
| 1 | -0.3230 | 1.8709 |
| 2 | -0.4463 | 1.6956 |

The gap is 1.6956 − (-0.3230) = 2.0186 eV.

#### r²SCAN+U at U = 4 eV

```
ENCUT = 500
LASPH = True
LMAXMIX = 6
EDIFF = 2.1e-05
ISMEAR = 0
SIGMA = 0.03
ISPIN = 2
LDAU = True
LDAUTYPE = 2
LDAUL = -1 2 -1 -1
LDAUU = 0 4 0 0
LDAUJ = 0 0 0 0
METAGGA = R2SCAN
ISTART = 0
ICHARG = 2
```

```
DAV:  17    -0.277910741077E+03   -0.28257E-04   -0.63587E-05  1905   0.112E-01    0.267E-02
DAV:  18    -0.277910749625E+03   -0.85478E-05   -0.31628E-05  1425   0.692E-02
   1 F= -.27791075E+03 E0= -.27791075E+03  d E =-.717698E-21  mag=     9.9996

 magnetization (x)
# of ion       s       p       d       f       tot
    5        0.022   0.048   4.008  -0.000   4.078
    6        0.022   0.048   4.008  -0.000   4.078
```

| Spin | Highest filled level (eV) | Lowest empty level (eV) |
| --- | --- | --- |
| 1 | -0.3504 | 1.8896 |
| 2 | -0.4369 | 1.8503 |

The gap is 1.8503 − (-0.3504) = 2.2007 eV.

#### r²SCAN+U at U = 6 eV

```
DAV:   7    -0.276295544431E+03    0.45172E-04   -0.16484E-03  2715   0.612E-01    0.721E-02
DAV:   8    -0.276295546086E+03   -0.16548E-05   -0.73432E-05  2085   0.980E-02
   1 F= -.27629555E+03 E0= -.27629555E+03  d E =-.107792E-12  mag=    10.0000

 magnetization (x)
# of ion       s       p       d       f       tot
    5        0.024   0.049   4.127  -0.000   4.199
    6        0.024   0.049   4.127  -0.000   4.199
```

| Spin | Highest filled level (eV) | Lowest empty level (eV) |
| --- | --- | --- |
| 1 | -0.3529 | 1.9062 |
| 2 | -0.4225 | 1.8938 |

The gap is 1.8938 − (-0.3529) = 2.2467 eV.

#### r²SCAN+U at U = 8 eV

```
DAV:   9    -0.274856776193E+03    0.33520E-04   -0.10566E-04  2055   0.119E-01    0.178E-02
DAV:  10    -0.274856770146E+03    0.60465E-05   -0.39637E-05  1320   0.783E-02
   1 F= -.27485677E+03 E0= -.27485677E+03  d E =-.128153E-74  mag=    10.0000

 magnetization (x)
# of ion       s       p       d       f       tot
    5        0.026   0.050   4.238  -0.000   4.314
    6        0.026   0.050   4.238  -0.000   4.314
```

| Spin | Highest filled level (eV) | Lowest empty level (eV) |
| --- | --- | --- |
| 1 | -0.3532 | 1.9250 |
| 2 | -0.4158 | 1.9192 |

The gap is 1.9192 − (-0.3532) = 2.2724 eV.

#### r²SCAN+U at U = 10 eV

```
DAV:   8    -0.273587769999E+03    0.61987E-04   -0.12855E-04  2370   0.944E-02    0.429E-02
DAV:   9    -0.273587750274E+03    0.19725E-04   -0.91235E-05  1980   0.118E-01
   1 F= -.27358775E+03 E0= -.27358775E+03  d E =-.533582E-56  mag=    10.0000

 magnetization (x)
# of ion       s       p       d       f       tot
    5        0.028   0.052   4.342  -0.000   4.421
    6        0.028   0.052   4.342  -0.000   4.421
```

| Spin | Highest filled level (eV) | Lowest empty level (eV) |
| --- | --- | --- |
| 1 | -0.3455 | 1.9417 |
| 2 | -0.4055 | 1.9394 |

The gap is 1.9394 − (-0.3455) = 2.2849 eV.

#### HSE06

```
ENCUT = 500
LASPH = True
LMAXMIX = 6
EDIFF = 8.4e-05
ISMEAR = 0
SIGMA = 0.03
ISPIN = 2
GGA = PE
LHFCALC = True
HFSCREEN = 0.20787
ISTART = 1
ICHARG = 0
```

```
DAV:   8    -0.985922132972E+02   -0.11366E-03   -0.28723E-04  1740   0.130E-01    0.260E-01
DAV:   9    -0.985922908563E+02   -0.77559E-04   -0.58693E-05  1248   0.139E-01
   1 F= -.98592291E+02 E0= -.98592291E+02  d E =-.224668E-18  mag=    10.0000

 magnetization (x)
# of ion       s       p       d       f       tot
    5        0.015   0.050   3.899  -0.000   3.963
    6        0.015   0.050   3.899  -0.000   3.963
```

| Spin | Highest filled level (eV) | Lowest empty level (eV) |
| --- | --- | --- |
| 1 | -0.8088 | 2.1123 |
| 2 | -0.8689 | 1.9970 |

The gap is 1.9970 − (-0.8088) = 2.8058 eV.

#### Matching

HSE06's gap is 2.8058 eV, and the scan's gaps run from 1.5577 to 2.2849 eV. No two neighbouring runs with a gap and HSE06's spin state lie on either side of it, so the gap fixes no U.

Fe's mean moment is 3.8990 μB in HSE06, and 3.8830 and 4.0080 at U = 2 and 4 eV. So U = 2 + 2 × (3.8990 − 3.8830) / (4.0080 − 3.8830) = 2.26 eV. Atom by atom the same working gives 2.26, 2.26, and those that match have a standard deviation of 0.00 eV. The moment changes by 0.0625 μB per eV there, so its last printed digit is worth 0.02 eV. In quadrature these give ± 0.02 eV, which is numerical only.

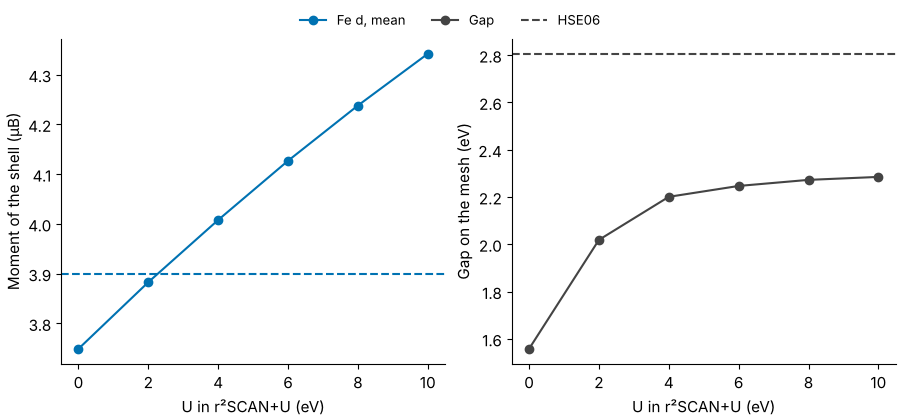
The open shell's moment (left) and the gap (right) in r²SCAN+U against U. The dashed lines are HSE06's values on the same cell and k-mesh.

### Linear response

The exact energy is straight between whole numbers of electrons, and a semilocal functional's is curved. DFT+U assumes that the same should hold for one shell. Linear response measures that curvature. The levels of one atom's shell are lowered by a small amount α, and the shell's electrons N are counted. With the density held the answer is χ₀ = dN/dα, which comes from the orbitals mixing anew, and in a metal also from their refilling. Once the density is self-consistent it is χ, which the electrons' repulsion has made smaller. Then U = 1/χ − 1/χ₀. In VASP the shift is LDAUTYPE = 3, whose LDAUU and LDAUJ lower the two spins' levels. It can't be joined with a U, so the state that answers is plain r²SCAN's. A meta-GGA's potential depends on the kinetic-energy density too, so that is held along with the density. The occupation matrices are held with them, which is why the bare count is read from the table of charges. Only the shifted atom's own answer is inverted, and not the matrix over all sites.

#### Fe (atom 5), in a cell of 21 atoms

The cell is the primitive one, which puts the shifted atom's nearest image 6.8 Å away, and the k-mesh is 3×3×2. The shifted atom is made a species of its own, so these outputs number the ions anew, with it as ion 1. Of the other Fe, ion 21 lies 4.66 Å from it.

The main lines of the ground state's input and its cycles, both from its last start if it needed several, the shell's occupation matrix for each spin, and the charges and moments:

```
ENCUT = 500
LASPH = True
LMAXMIX = 6
EDIFF = 4.2e-07
ISMEAR = 0
SIGMA = 0.03
ISPIN = 2
METAGGA = R2SCAN
LDAU = True
LDAUTYPE = 3
LDAUL = 2 -1 -1 -1 2
LDAUU = 0 0 0 0 0
LDAUJ = 0 0 0 0 0
ISTART = 0
ICHARG = 2
```

```
       N       E                     dE             d eps       ncg     rms          rms(c)
DAV:   1     0.154133595028E+04    0.15413E+04   -0.68046E+04  8142   0.372E+03
DAV:   2    -0.864498887691E+01   -0.15500E+04   -0.14639E+04  7992   0.117E+03
DAV:   3    -0.301824043597E+03   -0.29318E+03   -0.28368E+03  8040   0.313E+02
DAV:   4    -0.333458723915E+03   -0.31635E+02   -0.31110E+02  8160   0.114E+02
DAV:   5    -0.335783527620E+03   -0.23248E+01   -0.22879E+01  8025   0.313E+01
DAV:   6    -0.336027437913E+03   -0.24391E+00   -0.24072E+00  8142   0.120E+01    0.410E+01
DAV:   7    -0.281343367223E+03    0.54684E+02   -0.81180E+01  7431   0.158E+02    0.161E+01
DAV:   8    -0.282277213802E+03   -0.93385E+00   -0.10230E+01  8052   0.364E+01    0.147E+01
DAV:   9    -0.281818065097E+03    0.45915E+00   -0.16305E+00  7665   0.169E+01    0.996E+00
DAV:  10    -0.281645861810E+03    0.17220E+00   -0.15284E+00  7386   0.156E+01    0.423E+00
DAV:  11    -0.281711535618E+03   -0.65674E-01   -0.31587E-01  7638   0.102E+01    0.169E+00
DAV:  12    -0.281713221604E+03   -0.16860E-02   -0.28033E-02  7737   0.219E+00    0.120E+00
DAV:  13    -0.281710951325E+03    0.22703E-02   -0.47609E-02  7377   0.524E+00    0.458E-01
DAV:  14    -0.281711046516E+03   -0.95192E-04   -0.74655E-03  7656   0.239E+00    0.262E-01
DAV:  15    -0.281710775176E+03    0.27134E-03   -0.22806E-03  7530   0.721E-01    0.120E-01
DAV:  16    -0.281710884156E+03   -0.10898E-03   -0.70507E-04  7620   0.236E-01    0.382E-02
DAV:  17    -0.281710917422E+03   -0.33266E-04   -0.13068E-04  7557   0.101E-01    0.210E-02
DAV:  18    -0.281710919085E+03   -0.16626E-05   -0.33066E-05  7440   0.507E-02    0.166E-02
DAV:  19    -0.281710926536E+03   -0.74512E-05   -0.19535E-05  7332   0.884E-02    0.109E-02
DAV:  20    -0.281710923989E+03    0.25477E-05   -0.50049E-06  5721   0.284E-02    0.551E-03
DAV:  21    -0.281710922565E+03    0.14240E-05   -0.25393E-06  4245   0.256E-02    0.371E-03
DAV:  22    -0.281710921726E+03    0.83888E-06   -0.43245E-07  3372   0.174E-02    0.268E-03
DAV:  23    -0.281710921992E+03   -0.26583E-06   -0.29905E-06  4686   0.115E-02
   1 F= -.28171092E+03 E0= -.28171092E+03  d E =-.803311E-23  mag=    10.0000
```

```
spin component  1
  0.9289 -0.0005  0.0007  0.0002 -0.0011
 -0.0005  0.9281  0.0005  0.0007  0.0014
  0.0007  0.0005  0.9287  0.0002  0.0002
  0.0002  0.0007  0.0002  0.9295  0.0011
 -0.0011  0.0014  0.0002  0.0011  0.9295
spin component  2
  0.1750 -0.0108  0.0348  0.0181 -0.0412
 -0.0108  0.1377  0.0113  0.0267  0.0389
  0.0348  0.0113  0.1966 -0.0176  0.0130
  0.0181  0.0267 -0.0176  0.2035  0.0165
 -0.0412  0.0389  0.0130  0.0165  0.1728
```

```
 total charge
# of ion       s       p       d       f       tot
    1        2.162   6.388   5.507   0.009  14.067
   21        2.162   6.388   5.507   0.009  14.067

 magnetization (x)
# of ion       s       p       d       f       tot
    1        0.019   0.048   3.751  -0.000   3.817
   21        0.019   0.048   3.751  -0.000   3.817
```

The two traces add to 4.6447 + 0.8856 = 5.5303 d electrons. The table of charges is a slightly different projection, and has 5.507. A run with the density held has this input, and a self-consistent one ICHARG = 1 in place of 11:

```
ENCUT = 500
LASPH = True
LMAXMIX = 6
EDIFF = 4.2e-07
ISMEAR = 0
SIGMA = 0.03
ISPIN = 2
METAGGA = R2SCAN
LDAU = True
LDAUTYPE = 3
LDAUL = 2 -1 -1 -1 2
LDAUU = 0.4 0.0 0.0 0.0 0.0
LDAUJ = 0.4 0.0 0.0 0.0 0.0
ISTART = 1
ICHARG = 11
```

With the density held, and LDAUU = 0 and LDAUJ = 0, which should give back the ground state:

```
DAV:   5    -0.281710922155E+03   -0.95170E-08   -0.95260E-08  2787   0.588E-03
DAV:   6    -0.281710922163E+03   -0.80399E-08   -0.78627E-08  2769   0.518E-03
   1 F= -.28171092E+03 E0= -.28171092E+03  d E =-.152766E-20  mag=    10.0000

 total charge
# of ion       s       p       d       f       tot
    1        2.162   6.388   5.507   0.009  14.067
   21        2.162   6.388   5.507   0.009  14.067

 magnetization (x)
# of ion       s       p       d       f       tot
    1        0.019   0.048   3.751  -0.000   3.817
   21        0.019   0.048   3.751  -0.000   3.817
```

With the density held, and LDAUU = 0.4 and LDAUJ = 0.4:

```
DAV:   5    -0.283952854877E+03   -0.11199E-06   -0.11201E-06  3453   0.161E-02
DAV:   6    -0.283952854928E+03   -0.50099E-07   -0.50120E-07  3012   0.115E-02
   1 F= -.28395285E+03 E0= -.28395285E+03  d E =-.304807E-23  mag=    10.0000

 total charge
# of ion       s       p       d       f       tot
    1        2.162   6.386   5.660   0.009  14.217
   21        2.162   6.388   5.506   0.009  14.066

 magnetization (x)
# of ion       s       p       d       f       tot
    1        0.019   0.050   3.622  -0.000   3.690
   21        0.019   0.048   3.752  -0.000   3.818
```

With the density held, and LDAUU = -0.4 and LDAUJ = -0.4:

```
DAV:   5    -0.279525476360E+03   -0.14210E-06   -0.14204E-06  3552   0.172E-02
DAV:   6    -0.279525476413E+03   -0.53216E-07   -0.53132E-07  3003   0.122E-02
   1 F= -.27952548E+03 E0= -.27952548E+03  d E =-.171950E-16  mag=    10.0000

 total charge
# of ion       s       p       d       f       tot
    1        2.162   6.391   5.378   0.009  13.940
   21        2.162   6.388   5.508   0.009  14.068

 magnetization (x)
# of ion       s       p       d       f       tot
    1        0.019   0.047   3.855  -0.001   3.920
   21        0.019   0.048   3.750  -0.000   3.817
```

Self-consistent, with LDAUU = 0.4 and LDAUJ = 0.4:

```
DAV:  11    -0.283930129153E+03    0.91552E-06   -0.56190E-07  3507   0.132E-02    0.130E-03
DAV:  12    -0.283930129032E+03    0.12134E-06   -0.36192E-07  3318   0.113E-02
   1 F= -.28393013E+03 E0= -.28393013E+03  d E =-.727834E-20  mag=    10.0000

spin component  1
  0.9290 -0.0005  0.0007  0.0002 -0.0012
 -0.0005  0.9282  0.0005  0.0007  0.0014
  0.0007  0.0005  0.9289  0.0002  0.0003
  0.0002  0.0007  0.0002  0.9296  0.0011
 -0.0012  0.0014  0.0003  0.0011  0.9297
spin component  2
  0.1820 -0.0110  0.0359  0.0192 -0.0426
 -0.0110  0.1433  0.0119  0.0273  0.0401
  0.0359  0.0119  0.2043 -0.0182  0.0137
  0.0192  0.0273 -0.0182  0.2113  0.0170
 -0.0426  0.0401  0.0137  0.0170  0.1796
```

The traces are 4.6454 + 0.9205 = 5.5659.

Self-consistent, with LDAUU = -0.4 and LDAUJ = -0.4:

```
DAV:  10    -0.279505805502E+03    0.78127E-06   -0.86319E-07  3714   0.121E-02    0.305E-03
DAV:  11    -0.279505805671E+03   -0.16829E-06   -0.68136E-07  3561   0.124E-02
   1 F= -.27950581E+03 E0= -.27950581E+03  d E =-.715771E-13  mag=    10.0000

spin component  1
  0.9287 -0.0005  0.0007  0.0002 -0.0011
 -0.0005  0.9280  0.0005  0.0006  0.0013
  0.0007  0.0005  0.9286  0.0002  0.0002
  0.0002  0.0006  0.0002  0.9293  0.0011
 -0.0011  0.0013  0.0002  0.0011  0.9294
spin component  2
  0.1682 -0.0106  0.0337  0.0171 -0.0398
 -0.0106  0.1322  0.0108  0.0260  0.0376
  0.0337  0.0108  0.1891 -0.0170  0.0123
  0.0171  0.0260 -0.0170  0.1958  0.0160
 -0.0398  0.0376  0.0123  0.0160  0.1661
```

The traces are 4.6440 + 0.8514 = 5.4954.

With the density held, and LDAUU = 0.2 and LDAUJ = 0.2:

```
DAV:   5    -0.282824235350E+03   -0.41182E-07   -0.41209E-07  2958   0.110E-02
DAV:   6    -0.282824235371E+03   -0.20700E-07   -0.20871E-07  2823   0.798E-03
   1 F= -.28282424E+03 E0= -.28282424E+03  d E =-.498509E-22  mag=    10.0000

 total charge
# of ion       s       p       d       f       tot
    1        2.162   6.387   5.580   0.009  14.139
   21        2.162   6.388   5.507   0.009  14.067

 magnetization (x)
# of ion       s       p       d       f       tot
    1        0.019   0.049   3.690  -0.000   3.757
   21        0.019   0.048   3.751  -0.000   3.818
```

With the density held, and LDAUU = -0.2 and LDAUJ = -0.2:

```
DAV:   5    -0.280611701381E+03   -0.50153E-07   -0.50066E-07  2985   0.118E-02
DAV:   6    -0.280611701407E+03   -0.25673E-07   -0.25768E-07  2805   0.872E-03
   1 F= -.28061170E+03 E0= -.28061170E+03  d E =-.102253E-18  mag=    10.0000

 total charge
# of ion       s       p       d       f       tot
    1        2.162   6.389   5.440   0.009  14.001
   21        2.162   6.388   5.508   0.009  14.067

 magnetization (x)
# of ion       s       p       d       f       tot
    1        0.019   0.048   3.806  -0.001   3.872
   21        0.019   0.048   3.751  -0.000   3.817
```

Self-consistent, with LDAUU = 0.2 and LDAUJ = 0.2:

```
DAV:  10    -0.282818756540E+03    0.46183E-06   -0.64356E-07  3489   0.119E-02    0.109E-03
DAV:  11    -0.282818756321E+03    0.21887E-06   -0.22549E-07  3201   0.109E-02
   1 F= -.28281876E+03 E0= -.28281876E+03  d E =-.108093E-19  mag=    10.0000

spin component  1
  0.9289 -0.0005  0.0007  0.0002 -0.0011
 -0.0005  0.9282  0.0005  0.0007  0.0014
  0.0007  0.0005  0.9288  0.0002  0.0003
  0.0002  0.0007  0.0002  0.9295  0.0011
 -0.0011  0.0014  0.0003  0.0011  0.9296
spin component  2
  0.1785 -0.0109  0.0353  0.0187 -0.0419
 -0.0109  0.1405  0.0116  0.0270  0.0395
  0.0353  0.0116  0.2004 -0.0179  0.0133
  0.0187  0.0270 -0.0179  0.2074  0.0168
 -0.0419  0.0395  0.0133  0.0168  0.1762
```

The traces are 4.6450 + 0.9030 = 5.5480.

Self-consistent, with LDAUU = -0.2 and LDAUJ = -0.2:

```
DAV:   9    -0.280606611562E+03   -0.23599E-06   -0.36143E-07  3345   0.116E-02    0.236E-03
DAV:  10    -0.280606611591E+03   -0.29069E-07   -0.31752E-07  3264   0.110E-02
   1 F= -.28060661E+03 E0= -.28060661E+03  d E =-.445900E-16  mag=    10.0000

spin component  1
  0.9288 -0.0005  0.0007  0.0002 -0.0011
 -0.0005  0.9280  0.0005  0.0007  0.0014
  0.0007  0.0005  0.9286  0.0002  0.0002
  0.0002  0.0007  0.0002  0.9294  0.0011
 -0.0011  0.0014  0.0002  0.0011  0.9295
spin component  2
  0.1716 -0.0107  0.0343  0.0176 -0.0405
 -0.0107  0.1350  0.0111  0.0263  0.0382
  0.0343  0.0111  0.1928 -0.0173  0.0126
  0.0176  0.0263 -0.0173  0.1996  0.0162
 -0.0405  0.0382  0.0126  0.0162  0.1695
```

The traces are 4.6443 + 0.8685 = 5.5128.

With the density held, and LDAUU = 0.4 and LDAUJ = -0.4:

```
DAV:   5    -0.283241135032E+03   -0.12199E-06   -0.12183E-06  3453   0.169E-02
DAV:   6    -0.283241135086E+03   -0.53991E-07   -0.54000E-07  3003   0.120E-02
   1 F= -.28324114E+03 E0= -.28324114E+03  d E =-.163837E-23  mag=    10.0000

 total charge
# of ion       s       p       d       f       tot
    1        2.162   6.390   5.402   0.009  13.963
   21        2.162   6.388   5.508   0.009  14.068

 magnetization (x)
# of ion       s       p       d       f       tot
    1        0.019   0.046   3.880  -0.001   3.944
   21        0.019   0.048   3.750  -0.000   3.817
```

With the density held, and LDAUU = -0.4 and LDAUJ = 0.4:

```
DAV:   5    -0.280237196205E+03   -0.13233E-06   -0.13221E-06  3552   0.164E-02
DAV:   6    -0.280237196254E+03   -0.49222E-07   -0.49252E-07  3012   0.117E-02
   1 F= -.28023720E+03 E0= -.28023720E+03  d E =-.285105E-16  mag=    10.0000

 total charge
# of ion       s       p       d       f       tot
    1        2.162   6.387   5.636   0.009  14.194
   21        2.162   6.388   5.506   0.009  14.066

 magnetization (x)
# of ion       s       p       d       f       tot
    1        0.019   0.051   3.598  -0.000   3.667
   21        0.019   0.048   3.752  -0.000   3.818
```

Self-consistent, with LDAUU = 0.4 and LDAUJ = -0.4:

```
DAV:  11    -0.283230271128E+03    0.84182E-06   -0.94184E-07  3885   0.130E-02    0.226E-03
DAV:  12    -0.283230271322E+03   -0.19384E-06   -0.22918E-06  4623   0.135E-02
   1 F= -.28323027E+03 E0= -.28323027E+03  d E =-.335866E-16  mag=    10.0000

spin component  1
  0.9333 -0.0005  0.0009  0.0002 -0.0013
 -0.0005  0.9324  0.0005  0.0009  0.0015
  0.0009  0.0005  0.9333  0.0001  0.0003
  0.0002  0.0009  0.0001  0.9340  0.0011
 -0.0013  0.0015  0.0003  0.0011  0.9339
spin component  2
  0.1640 -0.0104  0.0331  0.0165 -0.0389
 -0.0104  0.1287  0.0104  0.0256  0.0368
  0.0331  0.0104  0.1844 -0.0167  0.0119
  0.0165  0.0256 -0.0167  0.1910  0.0156
 -0.0389  0.0368  0.0119  0.0156  0.1619
```

The traces are 4.6669 + 0.8300 = 5.4969.

Self-consistent, with LDAUU = -0.4 and LDAUJ = 0.4:

```
DAV:  12    -0.280223943418E+03   -0.11932E-05   -0.59132E-06  6099   0.166E-02    0.396E-03
DAV:  13    -0.280223943202E+03    0.21555E-06   -0.10230E-06  3885   0.874E-03
   1 F= -.28022394E+03 E0= -.28022394E+03  d E =-.120385E-10  mag=    10.0000

spin component  1
  0.9239 -0.0005  0.0005  0.0001 -0.0009
 -0.0005  0.9233  0.0005  0.0004  0.0012
  0.0005  0.0005  0.9236  0.0004  0.0001
  0.0001  0.0004  0.0004  0.9243  0.0011
 -0.0009  0.0012  0.0001  0.0011  0.9247
spin component  2
  0.1868 -0.0112  0.0365  0.0199 -0.0434
 -0.0112  0.1474  0.0123  0.0277  0.0410
  0.0365  0.0123  0.2096 -0.0185  0.0141
  0.0199  0.0277 -0.0185  0.2168  0.0174
 -0.0434  0.0410  0.0141  0.0174  0.1844
```

The traces are 4.6198 + 0.9450 = 5.5648.

For shifts of ±0.4 eV, χ₀ = (5.660 − 5.378) / 0.8 = 0.35250 and χ = (5.5659 − 5.4954) / 0.8 = 0.08813 electrons per eV. So U = 1/χ − 1/χ₀ = 11.35 − 2.84 = 8.51 eV, which the rounding of the printed numbers leaves uncertain by 0.02.

The energy falls by Nα + χα²/2, so the last cycles' energies give the same quantities by another road: χ₀ = (2 × (-281.7109222) − (-283.9528549) − (-279.5254764)) / 0.4² = 0.35304, and χ = (2 × (-281.7109220) − (-283.9301290) − (-279.5058057)) / 0.4² = 0.08807. From these U = 8.52 eV.

For shifts of ±0.2 eV, χ₀ = (5.580 − 5.440) / 0.4 = 0.35000 and χ = (5.5480 − 5.5128) / 0.4 = 0.08800 electrons per eV. So U = 1/χ − 1/χ₀ = 11.36 − 2.86 = 8.51 eV, which the rounding of the printed numbers leaves uncertain by 0.04.

The energy falls by Nα + χα²/2, so the last cycles' energies give the same quantities by another road: χ₀ = (2 × (-281.7109222) − (-282.8242354) − (-280.6117014)) / 0.2² = 0.35231, and χ = (2 × (-281.7109220) − (-282.8187563) − (-280.6066116)) / 0.2² = 0.08810. From these U = 8.51 eV.

For Hund's J the two spins are counted apart. With the density held they are half the sum and half the difference of the charge and the moment.

| Run | Lowering of ↑ (eV) | Of ↓ (eV) | ↑ electrons | ↓ electrons |
| --- | --- | --- | --- | --- |
| bare | 0.4 | 0.4 | 4.6410 | 1.0190 |
| bare | -0.4 | -0.4 | 4.6165 | 0.7615 |
| bare | 0.4 | -0.4 | 4.6410 | 0.7610 |
| bare | -0.4 | 0.4 | 4.6170 | 1.0190 |
| screened | 0.4 | 0.4 | 4.6454 | 0.9205 |
| screened | -0.4 | -0.4 | 4.6440 | 0.8514 |
| screened | 0.4 | -0.4 | 4.6669 | 0.8300 |
| screened | -0.4 | 0.4 | 4.6198 | 0.9450 |

Half the sum of the two kinds of shift's slopes is the answer to ↑ alone, and half their difference that to ↓ alone. With a row for each spin that answers and a column for each that is shifted, χ₀ = [[0.0303, 0.0003], [-0.0003, 0.3222]] and χ = [[0.0303, -0.0286], [-0.0287, 0.1151]]. Then f = χ⁻¹ − χ₀⁻¹ = [[10.13, 10.74], [10.72, 8.26]] eV, and J = (f↑↓ + f↓↑ − f↑↑ − f↓↓) / 4 = 0.77 eV. With no numerical error f↑↓ and f↓↑ would be equal. That formula weighs the two spins equally. Under opposite shifts they really change by a = 0.0589 and b = -0.1437 per eV, and with those weights J = −((f↑↑ − f↓↑)a + (f↑↓ − f↓↓)b) / (2(a − b)) = 0.97 eV. The latter is the one quoted, and moving the printed numbers at random by their rounding moves it by 0.042 eV.

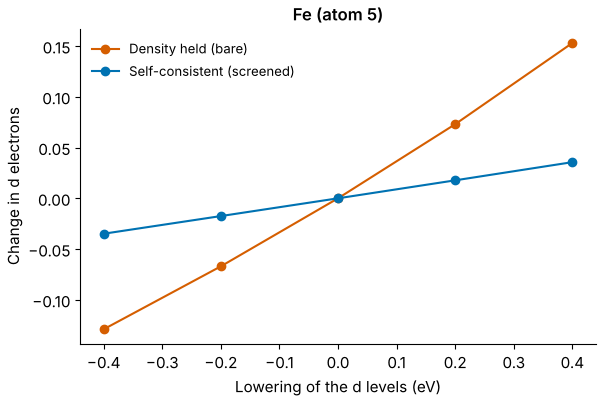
The electrons that one atom's shell gains as its levels are lowered, in the cell of 21 atoms. U is the inverse slope of the screened line less that of the bare one.

#### Results of the linear response

Fe (atom 5) has U = 8.51 eV in the cell of 21 atoms, from the counts. Its errors are 0.02 eV from the printed digits, 0.01 eV from the difference between counts and energies, 0.01 eV from halving the shift (by the energies), or 0.03 eV in quadrature. Its J is 0.97 ± 0.20 eV, with 0.04 from the printed digits, 0.20 from the weighting of the spins.

### The U that is adopted

All of this crystal's polymorphs share one U for each element, so that their results can be compared. It was fixed on polymorph S90, and is rounded to 0.1 eV. Fe takes the U that matches HSE06's moment, since a d shell's sharing of electrons with its neighbours sets bond lengths and magnetic couplings.

| Element | U (eV) | Fixed by |
| --- | --- | --- |
| Fe | 2.2 | HSE06's moment |

That U was fixed without the runs above, on state S90 of polymorph S90, which gave this scan.

| Functional | Fe d, mean (μB) | Gap (eV) |
| --- | --- | --- |
| r²SCAN+U, U = 0 eV | 3.750 | 1.573 |
| r²SCAN+U, U = 2 eV | 3.885 | 2.005 |
| r²SCAN+U, U = 4 eV | 4.011 | 2.162 |
| r²SCAN+U, U = 6 eV | 4.131 | 2.213 |
| r²SCAN+U, U = 8 eV | 4.242 | 2.237 |
| r²SCAN+U, U = 10 eV | 4.346 | 2.253 |
| HSE06 | 3.899 | 2.782 |

#### Matching, in state S90

HSE06's gap is 2.7817 eV, and the scan's gaps run from 1.5728 to 2.2526 eV. No two neighbouring runs with a gap and HSE06's spin state lie on either side of it, so the gap fixes no U.

Fe's mean moment is 3.8990 μB in HSE06, and 3.8850 and 4.0110 at U = 2 and 4 eV. So U = 2 + 2 × (3.8990 − 3.8850) / (4.0110 − 3.8850) = 2.22 eV. Atom by atom the same working gives 2.22, 2.22, and those that match have a standard deviation of 0.00 eV. The moment changes by 0.0630 μB per eV there, so its last printed digit is worth 0.02 eV. In quadrature these give ± 0.02 eV, which is numerical only.

### Wall times of this state's scan and responses

```
VASP, r²SCAN+U at U = 4 eV, begun from free atoms: 21 atoms, 2×2×1 k-mesh, 107 s with any restarts, on 60 CPU cores (Intel(R) Xeon(R) Processor)
VASP, r²SCAN+U at U = 2 eV, begun from another U's orbitals: 21 atoms, 2×2×1 k-mesh, 71 s with any restarts, on 60 CPU cores (Intel(R) Xeon(R) Processor)
VASP, r²SCAN+U at U = 0 eV, begun from another U's orbitals: 21 atoms, 2×2×1 k-mesh, 78 s with any restarts, on 60 CPU cores (Intel(R) Xeon(R) Processor)
VASP, r²SCAN+U at U = 6 eV, begun from another U's orbitals: 21 atoms, 2×2×1 k-mesh, 52 s with any restarts, on 60 CPU cores (Intel(R) Xeon(R) Processor)
VASP, r²SCAN+U at U = 8 eV, begun from another U's orbitals: 21 atoms, 2×2×1 k-mesh, 57 s with any restarts, on 60 CPU cores (Intel(R) Xeon(R) Processor)
VASP, r²SCAN+U at U = 10 eV, begun from another U's orbitals: 21 atoms, 2×2×1 k-mesh, 52 s with any restarts, on 60 CPU cores (Intel(R) Xeon(R) Processor)
VASP, HSE06, begun from r²SCAN+U's orbitals: 21 atoms, 2×2×1 k-mesh, 225 s with any restarts, on 48 CPU cores (Intel(R) Xeon(R) Processor)
VASP, r²SCAN's ground state, from free atoms: 21 atoms, 3×3×2 k-mesh, 146 s with any restarts, on 60 CPU cores (Intel(R) Xeon(R) Processor)
VASP, r²SCAN, with the density held, after a shift of 0 eV on atom 5: 21 atoms, 3×3×2 k-mesh, 24 s with any restarts, on 60 CPU cores (Intel(R) Xeon(R) Processor)
VASP, r²SCAN, with the density held, after a shift of 0.4 eV on atom 5: 21 atoms, 3×3×2 k-mesh, 31 s with any restarts, on 60 CPU cores (Intel(R) Xeon(R) Processor)
VASP, r²SCAN, with the density held, after a shift of -0.4 eV on atom 5: 21 atoms, 3×3×2 k-mesh, 34 s with any restarts, on 60 CPU cores (Intel(R) Xeon(R) Processor)
VASP, r²SCAN, self-consistent, after a shift of 0.4 eV on atom 5: 21 atoms, 3×3×2 k-mesh, 81 s with any restarts, on 60 CPU cores (Intel(R) Xeon(R) Processor)
VASP, r²SCAN, self-consistent, after a shift of -0.4 eV on atom 5: 21 atoms, 3×3×2 k-mesh, 72 s with any restarts, on 60 CPU cores (Intel(R) Xeon(R) Processor)
VASP, r²SCAN, with the density held, after a shift of 0.2 eV on atom 5: 21 atoms, 3×3×2 k-mesh, 31 s with any restarts, on 60 CPU cores (Intel(R) Xeon(R) Processor)
VASP, r²SCAN, with the density held, after a shift of -0.2 eV on atom 5: 21 atoms, 3×3×2 k-mesh, 31 s with any restarts, on 60 CPU cores (Intel(R) Xeon(R) Processor)
VASP, r²SCAN, self-consistent, after a shift of 0.2 eV on atom 5: 21 atoms, 3×3×2 k-mesh, 70 s with any restarts, on 60 CPU cores (Intel(R) Xeon(R) Processor)
VASP, r²SCAN, self-consistent, after a shift of -0.2 eV on atom 5: 21 atoms, 3×3×2 k-mesh, 65 s with any restarts, on 60 CPU cores (Intel(R) Xeon(R) Processor)
VASP, r²SCAN, with the density held, after opposite shifts of 0.4 eV on atom 5: 21 atoms, 3×3×2 k-mesh, 31 s with any restarts, on 60 CPU cores (Intel(R) Xeon(R) Processor)
VASP, r²SCAN, with the density held, after opposite shifts of -0.4 eV on atom 5: 21 atoms, 3×3×2 k-mesh, 32 s with any restarts, on 60 CPU cores (Intel(R) Xeon(R) Processor)
VASP, r²SCAN, self-consistent, after opposite shifts of 0.4 eV on atom 5: 21 atoms, 3×3×2 k-mesh, 80 s with any restarts, on 60 CPU cores (Intel(R) Xeon(R) Processor)
VASP, r²SCAN, self-consistent, after opposite shifts of -0.4 eV on atom 5: 21 atoms, 3×3×2 k-mesh, 87 s with any restarts, on 60 CPU cores (Intel(R) Xeon(R) Processor)
```

### Limits

The open shells' moments start parallel. That need not be the lowest spin order, so gaps in another order or on another k-mesh will differ. There is no spin–orbit coupling, and the atoms are held where r²SCAN+rVV10 put them. The runs leave out rVV10. A U belongs to the projectors on which it acts, here those of VASP's Fe_sv_GW, and doesn't carry over to another code or another PAW file. Only the atoms named were shifted. Any other kind of site may answer differently, which the errors leave out. A matched U is a fit to HSE06, and the linear response's is a curvature of r²SCAN's energy, so the two need not agree, and neither's error covers their difference. The response is from one cell only, whose size is untested, for Fe (atom 5). The adopted U was fixed earlier, on state S90 of polymorph S90, and can differ from this state's.

## Charges and bonding of Li4Fe2SnBr14 in polymorph S212

It is one ordered structure, in space group P-1.

Bader's analysis divides space at the surfaces across which the electron density has no gradient, so that each nucleus has a basin. The basins were found in the density of all electrons, rebuilt from the projector-augmented waves, with the weights of Yu and Trinkle in critic2. The smooth valence density was then added up in them, since a grid can't resolve the cusps at the nuclei.

The cell has 21 atoms, and these vectors in Å, which fix the axes x, y and z and all fractional coordinates: a₁ = (6.8018, -0.0152, -0.0107); a₂ = (-3.1935, 6.6712, 0.0155); a₃ = (-3.1235, -1.9485, 12.8840). The density is that of r²SCAN+rVV10 in VASP at 600 eV, on a 4×4×2 mesh of k-points, and is tabulated on a grid of 120×128×240 points. A Hubbard U − J of 2.2 eV on the d shell of Fe is added, as calculated in VASP for this composition, chosen within the range tried to match HSE06's moment, and the structure is kept as it was relaxed, without a U and with the relaxation's own spins. The spins are parallel, as in the relaxation, which need not be the lowest order.

```
       N       E                     dE             d eps       ncg     rms          rms(c)
DAV:   1     0.144258514854E+04    0.14426E+04   -0.76934E+04 16215   0.404E+03
DAV:   2    -0.934115293809E+02   -0.15360E+04   -0.14532E+04 15810   0.107E+03
DAV:   3    -0.317043257373E+03   -0.22363E+03   -0.22122E+03 16785   0.233E+02
DAV:   4    -0.325724116270E+03   -0.86809E+01   -0.86371E+01 13500   0.380E+01
DAV:   5    -0.326267351093E+03   -0.54323E+00   -0.54183E+00 15960   0.169E+01
DAV:   6    -0.326283375422E+03   -0.16024E-01   -0.15972E-01 11310   0.167E+00    0.408E+01
DAV:   7    -0.274641115705E+03    0.51642E+02   -0.94498E+01 15285   0.177E+02    0.156E+01
DAV:   8    -0.275468158599E+03   -0.82704E+00   -0.86999E+00 15825   0.287E+01    0.154E+01
DAV:   9    -0.275285583152E+03    0.18258E+00   -0.54569E-01 15705   0.826E+00    0.134E+01
DAV:  10    -0.274911228393E+03    0.37435E+00   -0.33538E+00 14700   0.285E+01    0.389E+00
DAV:  11    -0.274984754411E+03   -0.73526E-01   -0.31084E-01 13485   0.595E+00    0.237E+00
DAV:  12    -0.274986377179E+03   -0.16228E-02   -0.32335E-02 16035   0.263E+00    0.158E+00
DAV:  13    -0.274987917311E+03   -0.15401E-02   -0.56226E-03 14205   0.102E+00    0.733E-01
DAV:  14    -0.274985926932E+03    0.19904E-02   -0.13251E-02 15195   0.220E+00    0.321E-01
DAV:  15    -0.274986454728E+03   -0.52780E-03   -0.20085E-03 15105   0.621E-01    0.144E-01
DAV:  16    -0.274986556485E+03   -0.10176E-03   -0.30082E-04 15315   0.313E-01    0.691E-02
DAV:  17    -0.274986577583E+03   -0.21098E-04   -0.20021E-04 14685   0.214E-01    0.277E-02
DAV:  18    -0.274986593223E+03   -0.15639E-04   -0.64150E-05 13230   0.589E-02    0.124E-02
DAV:  19    -0.274986593324E+03   -0.10168E-06   -0.33939E-06  6375   0.259E-02
   1 F= -.27498659E+03 E0= -.27498659E+03  d E =-.168605E-13  mag=     9.9997
```

This is critic2's table, with the atoms in order of atomic number. Volumes are in bohr³, each of 0.14818 Å³. The last column has the valence electrons in each basin, and the columns cp, ncp and mult, which label the sites, aren't used. Nor are Pop and Lap, the sums of the whole density and its Laplacian, which the cusps spoil.

```
* Integrated atomic properties
# Integrable properties 1 to 4
# Id   cp   ncp   Name  Z   mult     Volume            Pop             Lap          electrons
  1    1    1      Li   3   --   2.68119581E+01  2.09025594E+00 -2.74559144E+00  2.08979973E+00
  2    2    1      Li   3   --   2.68119581E+01  2.09025594E+00 -2.74559168E+00  2.08979973E+00
  3    3    2      Li   3   --   2.65470749E+01  2.09019577E+00 -6.09160758E+00  2.09050829E+00
  4    4    2      Li   3   --   2.65470749E+01  2.09019577E+00 -6.09160758E+00  2.09050829E+00
  5    5    3      Fe   26  --   8.11361303E+01  2.42840015E+01  2.13185472E+01  1.45789432E+01
  6    6    3      Fe   26  --   8.11361303E+01  2.42840015E+01  2.13185473E+01  1.45789432E+01
  7    7    4      Br   35  --   2.52519309E+02  3.61133717E+01 -1.52686802E+01  7.60632403E+00
  8    8    5      Br   35  --   2.60685478E+02  4.68103929E+01 -8.44627901E+00  7.55287923E+00
  9    9    4      Br   35  --   2.52519309E+02  3.61133717E+01 -1.52686804E+01  7.60632403E+00
  10   10   5      Br   35  --   2.60685478E+02  4.68103929E+01 -8.44627902E+00  7.55287923E+00
  11   11   6      Br   35  --   2.56165583E+02  3.63549873E+01 -7.82055185E-01  7.56137489E+00
  12   12   6      Br   35  --   2.56165583E+02  3.63549873E+01 -7.82055179E-01  7.56137489E+00
  13   13   7      Br   35  --   2.47955290E+02  3.55773552E+01 -1.80220339E+00  7.60106023E+00
  14   14   8      Br   35  --   2.54190326E+02  3.86789296E+01 -1.19463778E+02  7.60562799E+00
  15   15   8      Br   35  --   2.54190326E+02  3.86789296E+01 -1.19463778E+02  7.60562799E+00
  16   16   9      Br   35  --   2.52563666E+02  3.50310337E+01  3.53331702E-02  7.59569106E+00
  17   17   9      Br   35  --   2.52563666E+02  3.50310337E+01  3.53331375E-02  7.59569106E+00
  18   18   10     Br   35  --   2.62184874E+02  3.44239623E+01  1.20731111E+00  7.60867452E+00
  19   19   7      Br   35  --   2.47955290E+02  3.55773552E+01 -1.80220330E+00  7.60106023E+00
  20   20   10     Br   35  --   2.62184874E+02  3.44239623E+01  1.20731111E+00  7.60867452E+00
  21   21   11     Sn   50  --   9.89693235E+01  2.43411969E+02  2.64078006E+02  1.22182319E+01
------------------------------------------------------------------------------------------------
  Sum                            3.94048870E+03  8.26320941E+02 -3.65616870E-10  1.55999998E+02
```

critic2 took 9.0 s, reading the grids included, with 16 threads (Intel(R) Xeon(R) Processor).

The basins hold 156.000 of the cell's 156 valence electrons, and fill 583.92 of its 583.92 Å³. An atom's charge is the valence count that the calculation gives it, less the electrons N in its basin. Its radius is that of a sphere of the basin's volume.

The moments are sums of VASP's spin density in soft-edged spheres round the atoms, as large as can be without overlapping (radii Fe 1.05 Å, Br 1.05 Å). They miss the spin between the spheres, so they can lie below VASP's projected moments.

| Site | Atoms | Fractional position | Valence | N | Charge (e) | Volume (Å³) | Radius (Å) | Moment in a sphere (μB) |
| --- | --- | --- | --- | --- | --- | --- | --- | --- |
| Li1 | 2 | 0.900 0.077 0.711 | 3 | 2.090 | +0.910 | 3.97 | 0.98 | +0.01, +0.01 |
| Li2 | 2 | 0.461 0.052 0.861 | 3 | 2.091 | +0.909 | 3.93 | 0.98 | 0.00, 0.00 |
| Fe | 2 | 0.645 0.808 0.383 | 16 | 14.579 | +1.421 | 12.02 | 1.42 | +3.92, +3.92 |
| Sn | 1 | 0.000 0.000 0.000 | 14 | 12.218 | +1.782 | 14.67 | 1.52 | 0.00 |
| Br1 | 2 | 0.847 0.122 0.329 | 7 | 7.606 | -0.606 | 37.42 | 2.07 | +0.13, +0.13 |
| Br2 | 2 | 0.858 0.633 0.380 | 7 | 7.553 | -0.553 | 38.63 | 2.10 | +0.15, +0.15 |
| Br3 | 2 | 0.577 0.806 0.545 | 7 | 7.561 | -0.561 | 37.96 | 2.08 | +0.14, +0.14 |
| Br4 | 2 | 0.669 0.821 0.829 | 7 | 7.601 | -0.601 | 36.74 | 2.06 | 0.00, 0.00 |
| Br5 | 2 | 0.192 0.774 0.962 | 7 | 7.606 | -0.606 | 37.67 | 2.08 | 0.00, 0.00 |
| Br6 | 2 | 0.764 0.731 0.103 | 7 | 7.596 | -0.596 | 37.43 | 2.08 | 0.00, 0.00 |
| Br7 | 2 | 0.704 0.335 0.749 | 7 | 7.609 | -0.609 | 38.85 | 2.10 | +0.12, +0.12 |

For an error bar the charges were found again in r²SCAN+U with lighter settings: 500 eV, a 2×2×1 mesh, a grid of 96×108×192 points and no rVV10.

```
* Integrated atomic properties
# Integrable properties 1 to 4
# Id   cp   ncp   Name  Z   mult     Volume            Pop             Lap          electrons
  1    1    1      Li   3   --   2.70472568E+01  2.08970182E+00  7.60966040E+00  2.09032149E+00
  2    2    1      Li   3   --   2.70472568E+01  2.08970182E+00  7.60966020E+00  2.09032149E+00
  3    3    2      Li   3   --   2.67710511E+01  2.09031308E+00 -2.65338651E+00  2.09096420E+00
  4    4    2      Li   3   --   2.67710511E+01  2.09031308E+00 -2.65338651E+00  2.09096420E+00
  5    5    3      Fe   26  --   8.09282458E+01  2.35927584E+01 -1.97189241E+00  1.45780961E+01
  6    6    3      Fe   26  --   8.09282458E+01  2.35927584E+01 -1.97189235E+00  1.45780961E+01
  7    7    4      Br   35  --   2.52546509E+02  3.62631261E+01  1.07941080E+00  7.60651524E+00
  8    8    5      Br   35  --   2.60786212E+02  3.47170569E+01  2.11942538E+00  7.55270980E+00
  9    9    4      Br   35  --   2.52546509E+02  3.62631261E+01  1.07941062E+00  7.60651524E+00
  10   10   5      Br   35  --   2.60786212E+02  3.47170569E+01  2.11942537E+00  7.55270980E+00
  11   11   6      Br   35  --   2.56109884E+02  3.41329403E+01 -4.52139365E-01  7.56159927E+00
  12   12   6      Br   35  --   2.56109884E+02  3.41329403E+01 -4.52139356E-01  7.56159927E+00
  13   13   7      Br   35  --   2.47755682E+02  3.44113620E+01  1.33155915E+00  7.59959627E+00
  14   14   8      Br   35  --   2.54154959E+02  3.41227423E+01  5.25570893E+01  7.60531667E+00
  15   15   8      Br   35  --   2.54154959E+02  3.41227423E+01  5.25570893E+01  7.60531667E+00
  16   16   9      Br   35  --   2.52458155E+02  3.43841715E+01 -1.34668558E+01  7.59489847E+00
  17   17   9      Br   35  --   2.52458155E+02  3.43841715E+01 -1.34668558E+01  7.59489847E+00
  18   18   10     Br   35  --   2.62171722E+02  3.41098675E+01  8.39197186E-01  7.60909839E+00
  19   19   7      Br   35  --   2.47755682E+02  3.44113620E+01  1.33155911E+00  7.59959627E+00
  20   20   10     Br   35  --   2.62171722E+02  3.41098675E+01  8.39197187E-01  7.60909839E+00
  21   21   11     Sn   50  --   9.90293480E+01  4.11500330E+02 -9.39841359E+01  1.22217652E+01
------------------------------------------------------------------------------------------------
  Sum                            3.94048870E+03  9.51328410E+02 -1.85993088E-09  1.55999997E+02
```

Then they were found with those settings in the hybrid HSE06, with no U.

```
       N       E                     dE             d eps       ncg     rms          rms(c)
DAV:   1    -0.985745652526E+02   -0.98575E+02   -0.25442E+00  2070   0.173E+01    0.149E+00
DAV:   2    -0.985949395950E+02   -0.20374E-01   -0.19936E-01  2850   0.535E+00    0.116E+00
DAV:   3    -0.985940347387E+02    0.90486E-03   -0.97328E-03  2490   0.169E+00    0.821E-01
DAV:   4    -0.985923033551E+02    0.17314E-02   -0.36341E-03  2055   0.772E-01    0.584E-01
DAV:   5    -0.985920476578E+02    0.25570E-03   -0.23903E-03  1635   0.579E-01    0.434E-01
DAV:   6    -0.985921594633E+02   -0.11181E-03   -0.79254E-04  1140   0.388E-01    0.328E-01
DAV:   7    -0.985922195349E+02   -0.60072E-04   -0.54619E-04  1140   0.372E-01    0.243E-01
DAV:   8    -0.985923489166E+02   -0.12938E-03   -0.89857E-04  1335   0.272E-01    0.177E-01
DAV:   9    -0.985924218621E+02   -0.72945E-04   -0.18720E-04  1080   0.276E-01    0.130E-01
DAV:  10    -0.985924771497E+02   -0.55288E-04   -0.24195E-04  1065   0.205E-01    0.969E-02
DAV:  11    -0.985925111993E+02   -0.34050E-04   -0.11057E-04  1050   0.206E-01    0.721E-02
DAV:  12    -0.985925348306E+02   -0.23631E-04   -0.89918E-05  1020   0.183E-01    0.535E-02
DAV:  13    -0.985925526373E+02   -0.17807E-04   -0.81301E-05  1005   0.174E-01    0.396E-02
DAV:  14    -0.985925661503E+02   -0.13513E-04   -0.67738E-05   930   0.162E-01
   1 F= -.98592566E+02 E0= -.98592566E+02  d E =-.215592E-18  mag=    10.0000
```

```
* Integrated atomic properties
# Integrable properties 1 to 4
# Id   cp   ncp   Name  Z   mult     Volume            Pop             Lap          electrons
  1    1    1      Li   3   --   2.74827622E+01  2.09698515E+00  4.71385544E+00  2.09754321E+00
  2    2    1      Li   3   --   2.74827491E+01  2.09698430E+00  4.71428038E+00  2.09754272E+00
  3    3    2      Li   3   --   2.72021322E+01  2.09770190E+00 -7.43164560E+00  2.09823053E+00
  4    4    2      Li   3   --   2.72021083E+01  2.09770025E+00 -7.43214223E+00  2.09823006E+00
  5    5    3      Fe   26  --   8.15922266E+01  2.36004374E+01 -1.95227339E+00  1.45857643E+01
  6    6    3      Fe   26  --   8.15921619E+01  2.36004375E+01 -1.95229346E+00  1.45857636E+01
  7    7    4      Br   35  --   2.52317312E+02  3.62593724E+01  3.33271338E+00  7.60312110E+00
  8    8    5      Br   35  --   2.60537642E+02  3.47133765E+01  3.04487042E+00  7.54969737E+00
  9    9    4      Br   35  --   2.52317409E+02  3.62593711E+01  3.33244975E+00  7.60312150E+00
  10   10   5      Br   35  --   2.60537744E+02  3.47133744E+01  3.04493853E+00  7.54969778E+00
  11   11   6      Br   35  --   2.55846096E+02  3.41291000E+01 -3.14675944E-01  7.55876807E+00
  12   12   6      Br   35  --   2.55846153E+02  3.41290986E+01 -3.14809637E-01  7.55876792E+00
  13   13   7      Br   35  --   2.47578399E+02  3.44113669E+01  9.25125338E-01  7.59910787E+00
  14   14   8      Br   35  --   2.54048081E+02  3.41227938E+01  1.20577619E+02  7.60465787E+00
  15   15   8      Br   35  --   2.54048090E+02  3.41227957E+01  1.20582180E+02  7.60465815E+00
  16   16   9      Br   35  --   2.52310570E+02  3.43840038E+01 -1.48265560E+01  7.59401972E+00
  17   17   9      Br   35  --   2.52310540E+02  3.43840024E+01 -1.48260914E+01  7.59402021E+00
  18   18   10     Br   35  --   2.61907083E+02  3.41057969E+01  8.17831806E-01  7.60534026E+00
  19   19   7      Br   35  --   2.47578449E+02  3.44113656E+01  9.24833750E-01  7.59910931E+00
  20   20   10     Br   35  --   2.61906989E+02  3.41057996E+01  8.17904998E-01  7.60534067E+00
  21   21   11     Sn   50  --   9.88440035E+01  4.11474797E+02 -2.17778115E+02  1.22074948E+01
------------------------------------------------------------------------------------------------
  Sum                            3.94048870E+03  9.51316661E+02 -4.64524419E-10  1.55999997E+02
```

The error bar is the root of the sum of the squares of the two changes in each element's mean. It covers the settings and the choice between these two functionals, and not the choice of how to divide space.

| Element | First run (e) | Lighter settings (e) | HSE06 (e) | ± |
| --- | --- | --- | --- | --- |
| Li | +0.910 | +0.909 | +0.902 | 0.007 |
| Fe | +1.421 | +1.422 | +1.414 | 0.008 |
| Sn | +1.782 | +1.778 | +1.793 | 0.015 |
| Br | -0.590 | -0.590 | -0.588 | 0.002 |

Hirshfeld's rule divides space otherwise. It shares the density at each point among the atoms in proportion to their free, neutral densities, and usually gives smaller charges. Here it was applied to the smooth valence density of the first run.

```
* Integrated atomic properties
# Integrable properties 1 to 4
# Id   cp   ncp   Name  Z   mult     Volume            Pop             Lap          electrons
  1    1    1      Li   3   --   1.15233236E+02  2.93478489E+00  1.85090994E+00  2.90826126E+00
  2    2    1      Li   3   --   1.15233236E+02  2.93478489E+00  1.85090994E+00  2.90826126E+00
  3    3    2      Li   3   --   1.13232595E+02  2.93618226E+00  1.82623160E+00  2.91006597E+00
  4    4    2      Li   3   --   1.13232595E+02  2.93618226E+00  1.82623160E+00  2.91006597E+00
  5    5    3      Fe   26  --   1.61030863E+02  2.53944065E+01  1.31962935E+00  1.56396299E+01
  6    6    3      Fe   26  --   1.61030863E+02  2.53944065E+01  1.31962935E+00  1.56396299E+01
  7    7    4      Br   35  --   2.10785292E+02  3.55893634E+01 -8.55386128E-01  7.10178971E+00
  8    8    5      Br   35  --   2.23318651E+02  4.63630058E+01 -7.36313285E-01  7.12381918E+00
  9    9    4      Br   35  --   2.10785292E+02  3.55893634E+01 -8.55386128E-01  7.10178971E+00
  10   10   5      Br   35  --   2.23318651E+02  4.63630058E+01 -7.36313285E-01  7.12381918E+00
  11   11   6      Br   35  --   2.13284436E+02  3.59009293E+01 -7.18212267E-01  7.12528301E+00
  12   12   6      Br   35  --   2.13284436E+02  3.59009293E+01 -7.18212267E-01  7.12528301E+00
  13   13   7      Br   35  --   2.06765162E+02  3.50667516E+01 -9.29238602E-01  7.10410012E+00
  14   14   8      Br   35  --   2.11435162E+02  3.81660236E+01 -9.65820280E-01  7.10606455E+00
  15   15   8      Br   35  --   2.11435162E+02  3.81660236E+01 -9.65820280E-01  7.10606455E+00
  16   16   9      Br   35  --   2.10481007E+02  3.45232861E+01 -9.26469094E-01  7.10086240E+00
  17   17   9      Br   35  --   2.10481007E+02  3.45232861E+01 -9.26469093E-01  7.10086240E+00
  18   18   10     Br   35  --   2.14906779E+02  3.38999322E+01 -8.52260465E-01  7.10372437E+00
  19   19   7      Br   35  --   2.06765162E+02  3.50667516E+01 -9.29238602E-01  7.10410012E+00
  20   20   10     Br   35  --   2.14906779E+02  3.38999322E+01 -8.52260465E-01  7.10372437E+00
  21   21   11     Sn   50  --   1.79542337E+02  2.44771610E+02  1.97385847E+00  1.35527973E+01
------------------------------------------------------------------------------------------------
  Sum                            3.94048870E+03  8.26320941E+02  3.31196159E-09  1.55999998E+02
```

critic2 took 19.4 s, reading the grids included, with 16 threads (Intel(R) Xeon(R) Processor).

| Element | Valence | Mean N | Hirshfeld charge (e) | Bader charge (e) |
| --- | --- | --- | --- | --- |
| Li | 3 | 2.909 | +0.091 | +0.910 |
| Fe | 16 | 15.640 | +0.360 | +1.421 |
| Sn | 14 | 13.553 | +0.447 | +1.782 |
| Br | 7 | 7.109 | -0.109 | -0.590 |

The nominal charges are oxidation states that were assumed with the composition, and not calculated, so they need not be this structure's. Against them the mean Bader charges are Li +0.91 for +1 (91%), Fe +1.42 for +3 (47%), Sn +1.78 for +4 (45%) and Br -0.59 for -1 (59%).

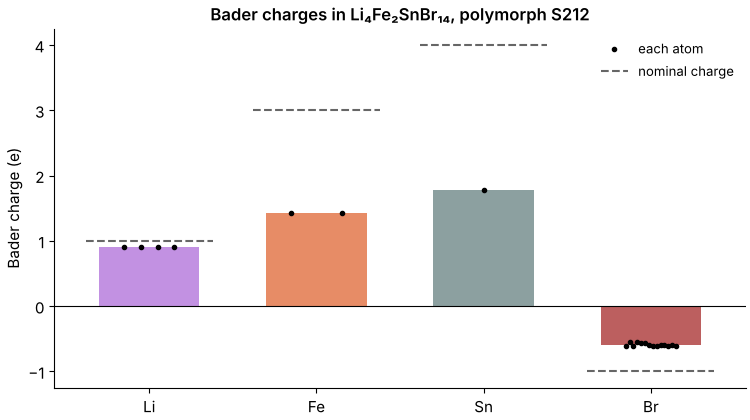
The Bader charge of each atom (dots) and each element's mean (bars), with the assumed nominal charges (dashed).

Neighbours are pairs with no third atom in the sphere that they span, and within 1.2 times either atom's nearest distance, with each distance scaled by the two covalent radii. A contact with under a fifth of the density of the densest one between the same elements is left out, as is one whose line dips twice. Along each pair's straight line the density of all electrons was interpolated, and its least value found. That lies close to the bond critical point of an unbent bond. It is low where closed shells touch, and higher where electrons are shared. Its place divides the distance into two radii.

| Pair | Distance (Å) | In the cell | Least density (e/Å³) | First radius (Å) | Second radius (Å) |
| --- | --- | --- | --- | --- | --- |
| Fe–Br3 | 2.324 | 2 | 0.565 | 1.05 | 1.28 |
| Fe–Br2 | 2.334 | 2 | 0.559 | 1.05 | 1.28 |
| Fe–Br7 | 2.366 | 2 | 0.524 | 1.06 | 1.30 |
| Fe–Br1 | 2.370 | 2 | 0.520 | 1.07 | 1.30 |
| Sn–Br6 | 2.619 | 2 | 0.427 | 1.20 | 1.41 |
| Sn–Br4 | 2.629 | 2 | 0.418 | 1.21 | 1.42 |
| Sn–Br5 | 2.635 | 2 | 0.414 | 1.21 | 1.42 |
| Li1–Br2 | 2.614 | 2 | 0.090 | 0.84 | 1.78 |
| Li1–Br4 | 2.692 | 2 | 0.075 | 0.86 | 1.83 |
| Li2–Br5 | 2.724 | 2 | 0.070 | 0.87 | 1.85 |
| Li1–Br3 | 2.726 | 2 | 0.066 | 0.87 | 1.85 |
| Li2–Br5 | 2.729 | 2 | 0.069 | 0.87 | 1.86 |
| Li2–Br4 | 2.732 | 2 | 0.069 | 0.87 | 1.86 |
| Li2–Br1 | 2.743 | 2 | 0.067 | 0.88 | 1.87 |
| Li2–Br6 | 2.753 | 2 | 0.066 | 0.88 | 1.87 |
| Li2–Br7 | 2.780 | 2 | 0.061 | 0.89 | 1.89 |
| Li1–Br6 | 2.782 | 2 | 0.062 | 0.89 | 1.89 |
| Li1–Br1 | 2.832 | 2 | 0.055 | 0.91 | 1.93 |
| Li1–Br7 | 2.854 | 2 | 0.051 | 0.91 | 1.94 |

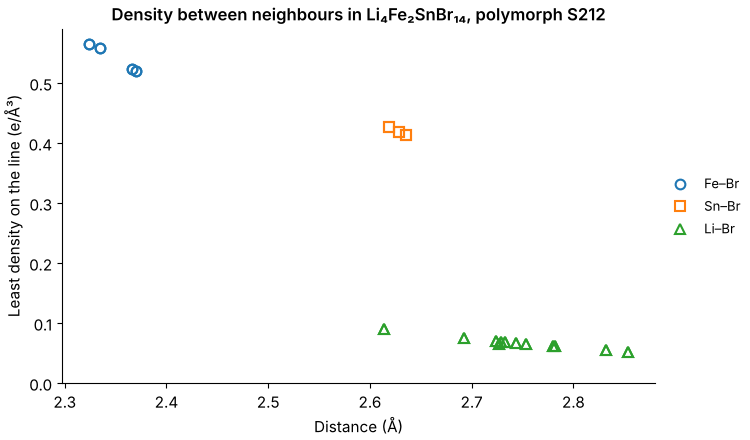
The least electron density on the straight line between each pair of neighbours, against their distance.

This is the density in e/Å³ along the densest contact of each pair of elements, against the share of the way from the first atom to the second.

| Share | Fe–Br, 2.32 Å | Sn–Br, 2.62 Å | Li–Br, 2.61 Å |
| --- | --- | --- | --- |
| 0.15 | 20.6 | 22.9 | 1.53 |
| 0.20 | 9.98 | 10.7 | 0.461 |
| 0.25 | 4.2 | 4.05 | 0.165 |
| 0.30 | 1.82 | 1.61 | 0.0946 |
| 0.35 | 0.932 | 0.778 | 0.0953 |
| 0.40 | 0.63 | 0.503 | 0.125 |
| 0.45 | 0.565 | 0.429 | 0.177 |
| 0.50 | 0.616 | 0.445 | 0.26 |
| 0.55 | 0.744 | 0.524 | 0.386 |
| 0.60 | 0.942 | 0.672 | 0.576 |
| 0.65 | 1.21 | 0.898 | 0.85 |
| 0.70 | 1.64 | 1.23 | 1.23 |
| 0.75 | 2.71 | 1.83 | 1.89 |
| 0.80 | 7.34 | 4.1 | 4.19 |
| 0.85 | 28.8 | 16.9 | 17 |

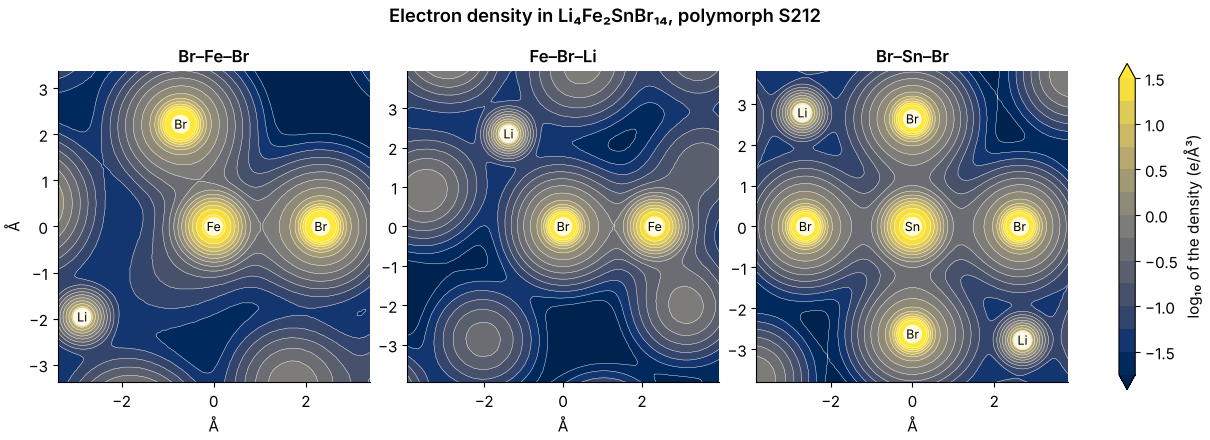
The density of all electrons in planes through Br–Fe–Br, Fe–Br–Li and Br–Sn–Br, with contours a quarter of a decade apart. Atoms within 0.35 Å of a plane are labelled.

The electron localisation function, ELF, is near 1 where electrons pair, 0.5 in a uniform gas, and near 0 between closed shells. It was found from the smooth valence orbitals, as the mean of the two spins', on a grid of 42×48×80 points, so it is only qualitative near a nucleus, and means nothing inside the cores. These are its values along the same lines.

| Share | Fe–Br | Sn–Br | Li–Br |
| --- | --- | --- | --- |
| 0.25 | 0.52 | 0.15 | 0.05 |
| 0.30 | 0.33 | 0.26 | 0.01 |
| 0.35 | 0.20 | 0.29 | 0.06 |
| 0.40 | 0.22 | 0.28 | 0.36 |
| 0.45 | 0.37 | 0.37 | 0.70 |
| 0.50 | 0.58 | 0.57 | 0.81 |
| 0.55 | 0.75 | 0.73 | 0.85 |
| 0.60 | 0.83 | 0.81 | 0.88 |
| 0.65 | 0.84 | 0.83 | 0.89 |
| 0.70 | 0.83 | 0.83 | 0.89 |
| 0.75 | 0.78 | 0.80 | 0.86 |

| Pair | Mean ELF where the density is least |
| --- | --- |
| Fe–Br | 0.39 |
| Sn–Br | 0.40 |
| Li–Br | 0.01 |

Its maxima above 0.6 that lie over 0.45 Å from every nucleus mark bonding pairs, lone pairs, or the closed outer shell of an anion or a cation. One this close to a heavy atom can lie inside its core. In a void with almost no density the function is unreliable. Those over 0.5 Å beyond the nearest atom's covalent radius aren't listed. This is the highest beside each site.

| Nearest site | ELF | Fractional position | Distance (Å) | Next nearest | Its distance (Å) |
| --- | --- | --- | --- | --- | --- |
| Br6 | 0.91 | 0.714 0.625 0.062 | 0.83 | Sn | 2.90 |
| Br4 | 0.91 | 0.381 0.312 0.175 | 0.89 | Sn | 3.03 |
| Br5 | 0.91 | 0.905 0.354 0.050 | 0.87 | Sn | 3.05 |
| Br7 | 0.91 | 0.786 0.458 0.750 | 0.83 | Fe | 2.82 |
| Br2 | 0.91 | 0.095 0.396 0.562 | 0.84 | Fe | 2.78 |
| Br1 | 0.91 | 0.881 0.229 0.362 | 0.81 | Fe | 2.88 |
| Br3 | 0.91 | 0.548 0.188 0.462 | 0.85 | Fe | 2.70 |
| Fe | 0.68 | 0.381 0.146 0.612 | 0.45 | Br3 | 2.22 |

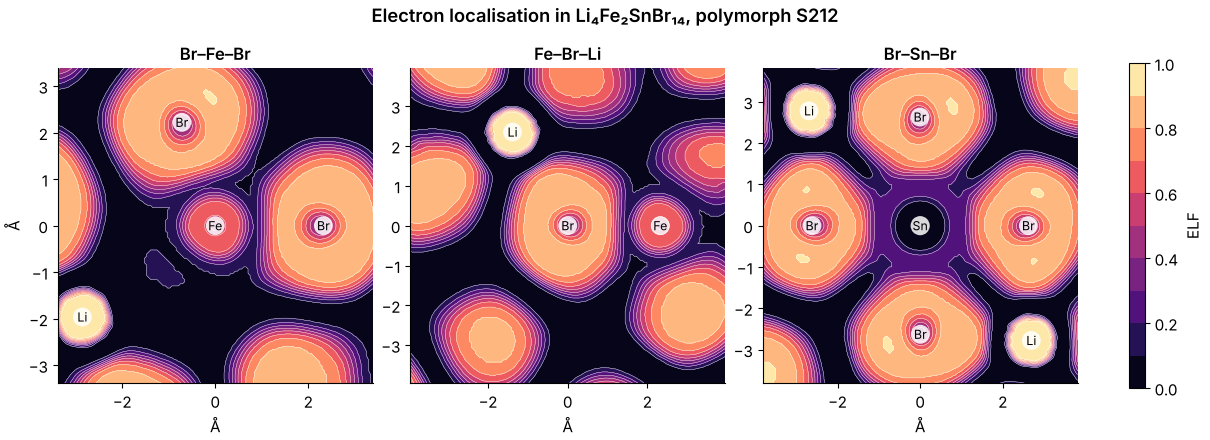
The electron localisation function of the valence electrons in planes through Br–Fe–Br, Fe–Br–Li and Br–Sn–Br. Atoms within 0.35 Å of a plane are labelled, and values inside their cores mean nothing. Any specks or ragged edges where the density is low are numerical noise.

VASP averages an electron's electrostatic energy in the smooth density over a small sphere round each nucleus. Between atoms of one element, a lower energy tends to bind the core electrons more tightly. It isn't a core level, which also feels exchange and correlation, and the true shape of the atom's own shells inside its sphere. So calculated core levels can split by more or less. These are VASP's values in eV, with the atoms in order of atomic number.

```
 average (electrostatic) potential at core
       1 -44.9163       2 -44.9163       3 -44.9009       4 -44.9009       5 -97.7524
       6 -97.7524       7 -69.2006       8 -69.0466       9 -69.2006      10 -69.0466
      11 -69.0317      12 -69.0317      13 -69.2955      14 -69.2374      15 -69.2374
      16 -69.2736      17 -69.2736      18 -69.2034      19 -69.2955      20 -69.2034
      21 -86.3533
```

| Site | Energy at the core (eV) | Below the element's mean (eV) | Madelung potential of the Bader charges (V) | Of the nominal charges (V) |
| --- | --- | --- | --- | --- |
| Li1 | -44.916 | +0.01 | -6.57 | -8.00 |
| Li2 | -44.901 | -0.01 | -6.30 | -7.62 |
| Fe | -97.752 | 0.00 | -10.68 | -21.74 |
| Sn | -86.353 | 0.00 | -11.90 | -25.79 |
| Br1 | -69.201 | +0.02 | +6.11 | +10.04 |
| Br2 | -69.047 | -0.14 | +4.74 | +8.83 |
| Br3 | -69.032 | -0.15 | +5.34 | +10.12 |
| Br4 | -69.296 | +0.11 | +6.08 | +10.14 |
| Br5 | -69.237 | +0.05 | +6.09 | +10.17 |
| Br6 | -69.274 | +0.09 | +6.12 | +10.43 |
| Br7 | -69.203 | +0.02 | +5.81 | +9.54 |

The Madelung potentials are Ewald sums over point charges at the other nuclei. A higher one binds electrons more tightly, but it leaves out the atom's own charge and the shapes of its neighbours, so it need not follow small shifts. Their energy, E = ½ Σ qV, is -2.92 eV per atom with the Bader charges and -9.60 with the nominal ones.

## Thermal expansion and heat capacity of polymorph S212

The phonons here are calculated in the learned interatomic potential that was used for the structure search.

A harmonic crystal doesn't expand. A real one does because its frequencies change with strain, so that straining it can lower the phonons' free energy at the cost of some elastic energy. Two routes are taken. The first expands to first order about the static structure, which gives every direction. The second finds the least of the free energy over several volumes, which also gives the bulk modulus against temperature, but it keeps the static shape of the cell at each volume. Neither includes the change of frequency that the phonons' own amplitudes bring.

### Polymorph S212

The structure (P-1, 21 atoms) was taken from DFT and relaxed again in the learned potential, since phonons need a structure at rest in the forces that are used. Its volume went from 27.806 to 27.316 Å³ per atom, a change of −1.8%, and the furthest that an atom moved within the cell was 0.027 Å. The conventional cell is then a = 6.763, b = 7.327 and c = 13.337 Å, with α = 91.8°, β = 103.4° and γ = 115.5°.

The force constants come from moving each of the 21 atoms of the primitive cell by ±0.02 Å along three axes, in a supercell of 231 atoms whose shortest repeat is 19.5 Å. On a mesh of 12×12×6 wave vectors, which avoids Γ, the frequencies reach 9.91 THz and average 4.15 THz. The lowest is 0.11 THz, so none is imaginary.

The mesh's modes are spread as follows, per atom of the crystal. Each mode is divided among the elements by their shares of its kinetic energy.

| Frequency (THz) | All | Li | Fe | Br | Sn |
| --- | --- | --- | --- | --- | --- |
| 0.00 to 0.33 | 0.0050 | 0.0001 | 0.0004 | 0.0040 | 0.0004 |
| 0.33 to 0.66 | 0.0337 | 0.0006 | 0.0027 | 0.0276 | 0.0028 |
| 0.66 to 0.99 | 0.1033 | 0.0015 | 0.0089 | 0.0861 | 0.0068 |
| 0.99 to 1.32 | 0.1662 | 0.0019 | 0.0132 | 0.1411 | 0.0100 |
| 1.32 to 1.65 | 0.2125 | 0.0027 | 0.0149 | 0.1856 | 0.0094 |
| 1.65 to 1.98 | 0.2584 | 0.0031 | 0.0175 | 0.2302 | 0.0076 |
| 1.98 to 2.31 | 0.1540 | 0.0026 | 0.0058 | 0.1436 | 0.0020 |
| 2.31 to 2.64 | 0.2425 | 0.0043 | 0.0111 | 0.2247 | 0.0024 |
| 2.64 to 2.97 | 0.1210 | 0.0018 | 0.0072 | 0.1109 | 0.0011 |
| 2.97 to 3.30 | 0.2340 | 0.0068 | 0.0137 | 0.2055 | 0.0080 |
| 3.30 to 3.63 | 0.2313 | 0.0048 | 0.0024 | 0.2015 | 0.0225 |
| 3.96 to 4.29 | 0.0534 | 0.0248 | 0.0003 | 0.0282 | 0.0000 |
| 4.29 to 4.62 | 0.1231 | 0.0559 | 0.0010 | 0.0661 | 0.0000 |
| 4.62 to 4.96 | 0.0140 | 0.0091 | 0.0002 | 0.0047 | 0.0000 |
| 5.29 to 5.62 | 0.1090 | 0.0741 | 0.0028 | 0.0257 | 0.0064 |
| 5.62 to 5.95 | 0.1322 | 0.0535 | 0.0012 | 0.0694 | 0.0081 |
| 5.95 to 6.28 | 0.1392 | 0.0286 | 0.0010 | 0.1023 | 0.0073 |
| 6.28 to 6.61 | 0.0735 | 0.0429 | 0.0022 | 0.0184 | 0.0100 |
| 6.61 to 6.94 | 0.0475 | 0.0276 | 0.0021 | 0.0103 | 0.0075 |
| 6.94 to 7.27 | 0.0343 | 0.0193 | 0.0026 | 0.0069 | 0.0055 |
| 7.27 to 7.60 | 0.0421 | 0.0286 | 0.0040 | 0.0060 | 0.0036 |
| 7.60 to 7.93 | 0.0696 | 0.0407 | 0.0060 | 0.0115 | 0.0114 |
| 7.93 to 8.26 | 0.0485 | 0.0182 | 0.0151 | 0.0114 | 0.0038 |
| 8.26 to 8.59 | 0.0711 | 0.0271 | 0.0252 | 0.0166 | 0.0022 |
| 8.59 to 8.92 | 0.0583 | 0.0242 | 0.0198 | 0.0123 | 0.0020 |
| 8.92 to 9.25 | 0.0341 | 0.0156 | 0.0113 | 0.0066 | 0.0006 |
| 9.25 to 9.58 | 0.0879 | 0.0265 | 0.0414 | 0.0193 | 0.0006 |
| 9.58 to 9.91 | 0.1004 | 0.0246 | 0.0519 | 0.0232 | 0.0008 |

#### Heat capacity and entropy

With x = hν/kT, a mode adds k·x²eˣ/(eˣ − 1)² to the heat capacity, k[x/(eˣ − 1) − ln(1 − e⁻ˣ)] to the entropy, and hν/2 + kT ln(1 − e⁻ˣ) to the free energy. These are averaged over the mesh, and given per atom. The mean square frequency is 24.22 THz², which corresponds to a Debye temperature of (h/k)·√(5⟨ν²⟩/3) = 305 K.

| T (K) | Free energy (meV) | Energy (meV) | Entropy (k) | Cv (k) | Cv (J/(g K)) |
| --- | --- | --- | --- | --- | --- |
| 0 | 25.72 | 25.72 | 0.0000 | 0.0000 | 0.0000 |
| 30 | 25.38 | 26.46 | 0.4169 | 0.7656 | 0.0971 |
| 40 | 24.91 | 27.25 | 0.6808 | 1.0746 | 0.1363 |
| 50 | 24.21 | 28.29 | 0.9491 | 1.3320 | 0.1689 |
| 75 | 21.46 | 31.72 | 1.5870 | 1.8153 | 0.2302 |
| 100 | 17.42 | 36.00 | 2.1571 | 2.1422 | 0.2717 |
| 125 | 12.22 | 40.87 | 2.6605 | 2.3642 | 0.2998 |
| 150 | 5.99 | 46.14 | 3.1059 | 2.5163 | 0.3191 |
| 200 | −9.07 | 57.42 | 3.8577 | 2.6992 | 0.3423 |
| 250 | −27.05 | 69.28 | 4.4716 | 2.7975 | 0.3548 |
| 300 | −47.46 | 81.47 | 4.9872 | 2.8553 | 0.3621 |
| 350 | −69.92 | 93.86 | 5.4303 | 2.8918 | 0.3667 |
| 400 | −94.17 | 106.37 | 5.8181 | 2.9162 | 0.3698 |
| 450 | −120.00 | 118.98 | 6.1626 | 2.9332 | 0.3720 |
| 500 | −147.23 | 131.64 | 6.4724 | 2.9456 | 0.3736 |
| 600 | −205.39 | 157.10 | 7.0110 | 2.9619 | 0.3756 |
| 700 | −267.83 | 182.67 | 7.4684 | 2.9719 | 0.3769 |
| 800 | −333.94 | 208.31 | 7.8657 | 2.9784 | 0.3777 |
| 900 | −403.26 | 234.00 | 8.2168 | 2.9829 | 0.3783 |
| 1000 | −475.44 | 259.72 | 8.5312 | 2.9861 | 0.3787 |

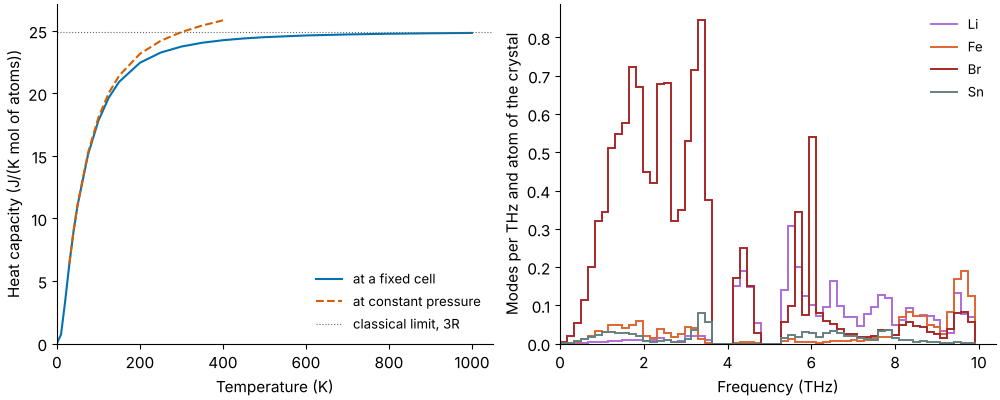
The lattice's heat capacity in S212 (left), and the density of the phonons from which it comes, divided among the elements by their shares of each mode's kinetic energy (right). The curve at constant pressure ends before the strain from warming passes 1.7% in the mean or 3% in one direction.

#### Stiffness

The cell was strained by ±0.6% in each of the six Voigt directions, with shears as engineering strains, and its atoms were relaxed each time. x, y and z are the Cartesian axes in which the conventional cell's unit vectors are a = (1.000, 0.000, 0.000), b = (−0.431, 0.902, 0.000), c = (−0.232, −0.147, 0.962). Stresses are in GPa, and positive in tension.

| Strain | xx | yy | zz | yz | xz | xy | Energy (meV/atom) | Largest shift (Å) |
| --- | --- | --- | --- | --- | --- | --- | --- | --- |
| +xx | 0.182 | 0.038 | 0.045 | −0.003 | −0.012 | 0.002 | 0.096 | 0.016 |
| −xx | −0.194 | −0.040 | −0.049 | 0.003 | 0.014 | −0.002 | 0.100 | 0.016 |
| +yy | 0.038 | 0.095 | 0.049 | 0.006 | −0.005 | −0.010 | 0.052 | 0.015 |
| −yy | −0.040 | −0.103 | −0.052 | −0.006 | 0.006 | 0.011 | 0.054 | 0.015 |
| +zz | 0.046 | 0.049 | 0.202 | −0.018 | −0.015 | 0.011 | 0.107 | 0.015 |
| −zz | −0.048 | −0.053 | −0.214 | 0.018 | 0.016 | −0.013 | 0.111 | 0.015 |
| +yz | −0.004 | 0.006 | −0.019 | 0.018 | 0.010 | −0.012 | 0.012 | 0.015 |
| −yz | 0.003 | −0.006 | 0.018 | −0.019 | −0.010 | 0.011 | 0.012 | 0.015 |
| +xz | −0.014 | −0.006 | −0.016 | 0.010 | 0.059 | −0.007 | 0.033 | 0.009 |
| −xz | 0.012 | 0.006 | 0.015 | −0.010 | −0.059 | 0.006 | 0.033 | 0.009 |
| +xy | 0.002 | −0.012 | 0.012 | −0.011 | −0.006 | 0.031 | 0.018 | 0.011 |
| −xy | −0.003 | 0.009 | −0.013 | 0.011 | 0.007 | −0.031 | 0.018 | 0.012 |

Each column of the stiffness is the difference between two such stresses over 0.012. So C₁₁ = (0.182 − (−0.194))/0.012 = 31.3 GPa. Making the matrix symmetric and giving it the relaxed structure's symmetry changes no entry by more than 0.1 GPa.

| C (GPa) | xx | yy | zz | yz | xz | xy |
| --- | --- | --- | --- | --- | --- | --- |
| xx | 31.3 | 6.5 | 7.8 | −0.6 | −2.2 | 0.4 |
| yy | 6.5 | 16.5 | 8.5 | 1.0 | −0.9 | −1.8 |
| zz | 7.8 | 8.5 | 34.7 | −3.0 | −2.6 | 2.0 |
| yz | −0.6 | 1.0 | −3.0 | 3.2 | 1.6 | −1.9 |
| xz | −2.2 | −0.9 | −2.6 | 1.6 | 9.9 | −1.1 |
| xy | 0.4 | −1.8 | 2.0 | −1.9 | −1.1 | 5.2 |

Its least eigenvalue is 1.8 GPa, so it resists every strain. Its inverse is the compliance S, and one over the sum of S's upper left nine entries is the static bulk modulus under even pressure, 12.3 GPa.

#### Grüneisen parameters

The force constants were calculated again in each of the twelve strained cells. A mode with eigenvector e and angular frequency ω then has γᵢ = −⟨e|∂D/∂εᵢ|e⟩/(2ω²) = −∂ln ω/∂εᵢ, where D is the dynamical matrix, and its volume parameter is the mean of γ along x, y and z. The optical modes at Γ are these. Modes within 0.005 THz share their mean. No separate long-range electric term is added to the phonons, so the splitting of longitudinal from transverse optical modes is missing at Γ and rough near it.

| Mode | THz | Mostly | γ xx | γ yy | γ zz | γ volume |
| --- | --- | --- | --- | --- | --- | --- |
| 4 | 0.82 | Br 88% | 0.87 | 1.77 | 2.69 | 1.77 |
| 5 | 0.88 | Br 82% | 0.40 | 1.07 | 2.00 | 1.15 |
| 6 | 1.07 | Br 92% | 2.75 | 1.27 | 4.03 | 2.68 |
| 7 | 1.12 | Br 80% | 3.13 | 0.83 | 2.11 | 2.02 |
| 8 | 1.30 | Br 91% | 0.23 | 1.46 | 3.10 | 1.60 |
| 9 | 1.44 | Br 84% | 1.36 | 1.54 | 2.04 | 1.65 |
| 10 | 1.64 | Br 82% | 2.41 | 1.39 | 1.82 | 1.87 |
| 11 | 1.71 | Br 94% | 2.21 | 1.85 | 1.55 | 1.87 |
| 12 | 1.76 | Br 90% | 1.40 | 1.61 | 1.68 | 1.57 |
| 13 | 1.77 | Br 92% | 2.04 | 1.05 | 1.84 | 1.65 |
| 14 | 1.88 | Br 95% | 1.21 | 1.55 | 2.48 | 1.75 |
| 15 | 1.88 | Br 82% | 1.21 | 1.55 | 2.48 | 1.75 |
| 16 | 1.95 | Br 95% | 2.66 | 1.18 | 1.09 | 1.64 |
| 17 | 2.04 | Br 94% | 2.13 | 0.74 | 1.35 | 1.41 |
| 18 | 2.09 | Br 92% | 1.81 | 1.17 | 1.75 | 1.58 |
| 19 | 2.18 | Br 88% | 0.48 | 0.63 | 1.67 | 0.93 |
| 20 | 2.28 | Br 94% | 1.16 | 0.41 | 1.29 | 0.95 |
| 21 | 2.32 | Br 95% | 2.40 | 0.70 | 1.22 | 1.44 |
| 22 | 2.38 | Br 86% | 1.31 | 0.24 | 0.48 | 0.68 |
| 23 | 2.49 | Br 88% | 1.05 | 0.44 | 0.57 | 0.69 |
| 24 | 2.52 | Br 96% | 0.71 | 0.81 | 0.18 | 0.57 |
| 25 | 2.69 | Br 97% | 1.59 | 0.60 | 0.13 | 0.77 |
| 26 | 2.87 | Br 86% | 1.22 | 0.76 | 0.85 | 0.95 |
| 27 | 2.88 | Br 88% | 0.76 | 0.73 | 0.54 | 0.68 |
| 28 | 2.97 | Br 90% | 1.59 | 0.97 | 0.08 | 0.88 |
| 29 | 3.09 | Br 82% | 1.17 | 0.62 | 0.53 | 0.77 |
| 30 | 3.16 | Br 80% | 0.72 | 0.42 | 1.07 | 0.74 |
| 31 | 3.25 | Br 94% | 0.87 | 0.43 | 0.57 | 0.62 |
| 32 | 3.29 | Br 91% | 1.98 | 1.14 | 0.62 | 1.25 |
| 33 | 3.32 | Br 97% | 1.09 | 0.75 | 0.41 | 0.75 |
| 34 | 3.42 | Br 67% | 0.62 | 0.53 | 0.53 | 0.56 |
| 35 | 3.45 | Br 95% | 0.85 | 0.76 | 0.97 | 0.86 |
| 36 | 3.53 | Br 78% | 0.28 | 0.50 | 0.63 | 0.47 |
| 37 | 3.57 | Br 99% | 1.32 | 0.62 | 0.76 | 0.90 |
| 38 | 4.20 | Li 81% | 7.18 | 0.37 | −0.68 | 2.29 |
| 39 | 4.28 | Li 82% | 6.96 | 0.29 | −0.54 | 2.24 |
| 40 | 4.31 | Br 88% | 1.14 | 0.61 | 1.12 | 0.96 |
| 41 | 4.38 | Br 92% | 1.36 | 0.36 | 0.99 | 0.90 |
| 42 | 5.41 | Br 42% | 2.53 | 0.64 | 1.45 | 1.54 |
| 43 | 5.48 | Li 83% | 1.60 | 1.06 | 3.51 | 2.06 |
| 44 | 5.57 | Li 71% | −1.23 | 2.59 | 3.39 | 1.58 |
| 45 | 5.67 | Br 99% | 0.30 | 0.19 | 0.49 | 0.33 |
| 46 | 5.84 | Br 42% | 2.97 | 0.45 | 1.10 | 1.51 |
| 47 | 5.85 | Li 81% | 0.35 | 2.26 | 3.20 | 1.94 |
| 48 | 6.08 | Br 94% | 0.29 | 0.25 | 0.57 | 0.37 |
| 49 | 6.15 | Br 93% | 0.10 | 0.41 | 0.77 | 0.43 |
| 50 | 6.45 | Li 71% | 1.34 | 0.66 | 2.89 | 1.63 |
| 51 | 6.88 | Li 41% | 0.92 | 0.61 | 1.41 | 0.98 |
| 52 | 6.91 | Li 87% | 4.38 | 0.65 | 0.57 | 1.87 |
| 53 | 7.17 | Li 35% | 0.81 | 0.20 | 0.92 | 0.64 |
| 54 | 7.63 | Li 53% | 1.31 | 0.67 | 0.80 | 0.93 |
| 55 | 7.68 | Li 72% | 1.08 | 0.73 | 2.01 | 1.27 |
| 56 | 8.39 | Li 41% | 0.89 | 0.35 | 0.94 | 0.73 |
| 57 | 8.48 | Li 47% | 0.49 | 0.50 | 1.03 | 0.67 |
| 58 | 8.58 | Fe 40% | 0.19 | 0.06 | 0.77 | 0.34 |
| 59 | 8.72 | Fe 44% | 0.35 | 0.08 | 0.75 | 0.39 |
| 60 | 9.46 | Fe 61% | 0.21 | 0.28 | 0.35 | 0.28 |
| 61 | 9.52 | Li 49% | 0.63 | 0.51 | 0.97 | 0.70 |
| 62 | 9.66 | Li 45% | 0.59 | 0.44 | 0.94 | 0.66 |
| 63 | 9.73 | Fe 63% | 0.21 | 0.18 | 0.33 | 0.24 |

Over the whole mesh, with the branches numbered by frequency at each wave vector:

| Branch | Range (THz) | Mean γ | Its standard deviation | Heat capacity at 300 K (k) | Mostly |
| --- | --- | --- | --- | --- | --- |
| 1 | 0.11 to 0.93 | 2.33 | 0.59 | 0.999 | Br 83% |
| 2 | 0.13 to 1.01 | 2.38 | 0.48 | 0.999 | Br 83% |
| 3 | 0.23 to 1.19 | 2.35 | 0.53 | 0.998 | Br 83% |
| 4 | 0.63 to 1.25 | 2.30 | 0.46 | 0.998 | Br 84% |
| 5 | 0.86 to 1.31 | 2.23 | 0.43 | 0.997 | Br 85% |
| 6 | 1.03 to 1.36 | 1.93 | 0.35 | 0.997 | Br 85% |
| 7 | 1.15 to 1.44 | 1.99 | 0.32 | 0.996 | Br 87% |
| 8 | 1.23 to 1.52 | 1.88 | 0.25 | 0.996 | Br 87% |
| 9 | 1.27 to 1.59 | 1.86 | 0.27 | 0.995 | Br 86% |
| 10 | 1.44 to 1.65 | 1.84 | 0.30 | 0.995 | Br 88% |
| 11 | 1.57 to 1.73 | 1.76 | 0.20 | 0.994 | Br 89% |
| 12 | 1.60 to 1.79 | 1.78 | 0.19 | 0.994 | Br 90% |
| 13 | 1.64 to 1.83 | 1.76 | 0.22 | 0.994 | Br 90% |
| 14 | 1.69 to 1.90 | 1.63 | 0.19 | 0.993 | Br 89% |
| 15 | 1.76 to 1.96 | 1.63 | 0.18 | 0.993 | Br 88% |
| 16 | 1.85 to 1.98 | 1.61 | 0.20 | 0.992 | Br 89% |
| 17 | 1.92 to 2.12 | 1.62 | 0.19 | 0.991 | Br 90% |
| 18 | 2.01 to 2.19 | 1.49 | 0.17 | 0.991 | Br 94% |
| 19 | 2.11 to 2.28 | 1.18 | 0.21 | 0.990 | Br 94% |
| 20 | 2.21 to 2.39 | 1.15 | 0.15 | 0.989 | Br 92% |
| 21 | 2.31 to 2.47 | 1.02 | 0.27 | 0.988 | Br 92% |
| 22 | 2.35 to 2.51 | 0.88 | 0.25 | 0.987 | Br 92% |
| 23 | 2.42 to 2.54 | 0.78 | 0.23 | 0.987 | Br 92% |
| 24 | 2.51 to 2.60 | 0.82 | 0.17 | 0.986 | Br 94% |
| 25 | 2.56 to 2.73 | 0.78 | 0.10 | 0.985 | Br 95% |
| 26 | 2.62 to 2.87 | 0.81 | 0.09 | 0.984 | Br 91% |
| 27 | 2.80 to 2.91 | 0.84 | 0.09 | 0.983 | Br 92% |
| 28 | 2.92 to 3.07 | 0.61 | 0.08 | 0.981 | Br 86% |
| 29 | 3.01 to 3.16 | 0.64 | 0.09 | 0.980 | Br 88% |
| 30 | 3.09 to 3.23 | 0.71 | 0.09 | 0.979 | Br 87% |
| 31 | 3.15 to 3.26 | 0.79 | 0.12 | 0.978 | Br 88% |
| 32 | 3.21 to 3.32 | 0.74 | 0.10 | 0.978 | Br 89% |
| 33 | 3.27 to 3.38 | 0.74 | 0.07 | 0.977 | Br 86% |
| 34 | 3.33 to 3.44 | 0.70 | 0.11 | 0.976 | Br 87% |
| 35 | 3.38 to 3.47 | 0.71 | 0.11 | 0.975 | Br 90% |
| 36 | 3.41 to 3.53 | 0.66 | 0.14 | 0.975 | Br 88% |
| 37 | 3.51 to 3.63 | 0.65 | 0.10 | 0.973 | Br 84% |
| 38 | 4.16 to 4.30 | 1.79 | 0.42 | 0.963 | Br 54% |
| 39 | 4.26 to 4.52 | 1.82 | 0.29 | 0.960 | Li 62% |
| 40 | 4.32 to 4.59 | 1.22 | 0.29 | 0.959 | Br 70% |
| 41 | 4.37 to 4.69 | 1.51 | 0.29 | 0.957 | Li 52% |
| 42 | 5.39 to 5.48 | 1.94 | 0.29 | 0.939 | Li 68% |
| 43 | 5.46 to 5.64 | 1.74 | 0.22 | 0.937 | Li 67% |
| 44 | 5.54 to 5.68 | 1.30 | 0.53 | 0.935 | Li 52% |
| 45 | 5.66 to 5.75 | 0.74 | 0.59 | 0.934 | Br 76% |
| 46 | 5.71 to 6.01 | 1.56 | 0.26 | 0.931 | Li 57% |
| 47 | 5.86 to 6.06 | 0.77 | 0.38 | 0.927 | Br 71% |
| 48 | 6.00 to 6.10 | 0.50 | 0.25 | 0.925 | Br 87% |
| 49 | 6.06 to 6.30 | 1.00 | 0.49 | 0.923 | Br 59% |
| 50 | 6.27 to 6.60 | 1.27 | 0.19 | 0.917 | Li 54% |
| 51 | 6.46 to 6.94 | 1.44 | 0.23 | 0.911 | Li 67% |
| 52 | 6.60 to 7.19 | 1.05 | 0.25 | 0.905 | Li 53% |
| 53 | 7.13 to 7.67 | 1.17 | 0.25 | 0.892 | Li 64% |
| 54 | 7.51 to 7.94 | 0.99 | 0.13 | 0.882 | Li 60% |
| 55 | 7.64 to 8.12 | 0.91 | 0.18 | 0.878 | Li 54% |
| 56 | 8.13 to 8.39 | 0.59 | 0.12 | 0.867 | Fe 36% |
| 57 | 8.29 to 8.65 | 0.54 | 0.15 | 0.861 | Li 38% |
| 58 | 8.51 to 9.04 | 0.66 | 0.19 | 0.853 | Li 40% |
| 59 | 8.71 to 9.30 | 0.65 | 0.19 | 0.845 | Li 47% |
| 60 | 9.21 to 9.54 | 0.38 | 0.11 | 0.831 | Fe 53% |
| 61 | 9.45 to 9.63 | 0.56 | 0.11 | 0.827 | Fe 42% |
| 62 | 9.59 to 9.80 | 0.40 | 0.11 | 0.822 | Fe 54% |
| 63 | 9.69 to 9.91 | 0.45 | 0.10 | 0.818 | Fe 50% |

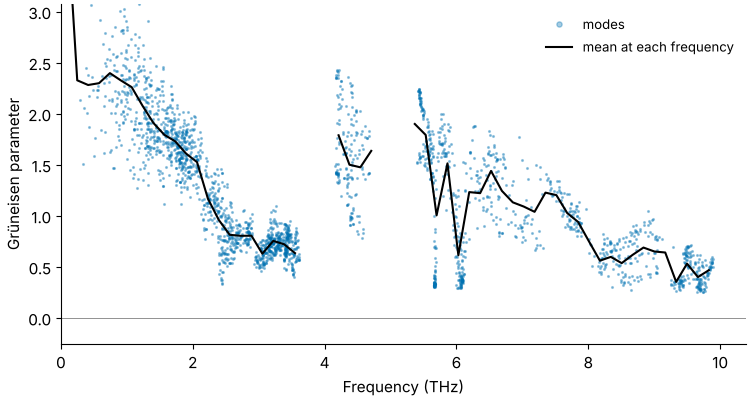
The volume Grüneisen parameters of 2,500 modes of S212 picked at random from the mesh, of which 15 lie outside the plot. A positive one softens as the crystal swells. Modes with a negative one hold 0.0% of the heat capacity at 300 K.

#### Expansion to first order

Warming at a fixed cell builds up a thermal pressure, positive in compression, whose slope with temperature is Σ c·γᵢ/V over the modes, where c is a mode's heat capacity. Letting the cell yield turns that into α = S·Σ c·γ/V. At 300 K, Cv = 2.8553 k per atom and V = 27.316 Å³ per atom, so Cv/V = 1.4431 MPa/K.

| Direction | γ, weighted by heat capacity | Thermal pressure's slope (MPa/K) | α (10⁻⁶/K) |
| --- | --- | --- | --- |
| xx | 1.420 | 2.049 | 47.37 |
| yy | 0.982 | 1.417 | 48.08 |
| zz | 1.294 | 1.867 | 35.10 |
| yz | 0.037 | 0.054 | 59.86 |
| xz | −0.140 | −0.201 | −3.30 |
| xy | 0.008 | 0.011 | 22.40 |

The first three add up to a volume coefficient of 130.5×10⁻⁶/K, and the shears are engineering strains. The tensor's principal values are 9.1, 47.0, 74.5×10⁻⁶/K. Zero-point motion alone swells the static cell by 1.04% in volume. The heat capacity at constant pressure adds T·V·α·C·α, which is 0.1394 k per atom at 300 K.

| T (K) | γ = αBV/Cv | α along a (10⁻⁶/K) | along b | along c | α volume | Volume over the static one (%) | Cp (J/(K mol of atoms)) |
| --- | --- | --- | --- | --- | --- | --- | --- |
| 30 | 1.641 | 12.79 | 17.95 | 7.81 | 51.41 | 1.106 | 6.382 |
| 40 | 1.491 | 18.50 | 22.74 | 10.57 | 65.60 | 1.165 | 8.971 |
| 50 | 1.403 | 23.37 | 26.15 | 12.88 | 76.48 | 1.236 | 11.138 |
| 75 | 1.285 | 32.14 | 31.37 | 17.62 | 95.46 | 1.453 | 15.246 |
| 100 | 1.224 | 37.48 | 34.21 | 21.12 | 107.31 | 1.708 | 18.070 |
| 125 | 1.187 | 40.80 | 35.92 | 23.57 | 114.91 | 1.986 | 20.029 |
| 150 | 1.164 | 42.94 | 37.01 | 25.28 | 119.92 | 2.280 | 21.410 |
| 200 | 1.138 | 45.39 | 38.25 | 27.33 | 125.74 | 2.896 | 23.158 |
| 250 | 1.125 | 46.65 | 38.89 | 28.44 | 128.78 | 3.533 | 24.199 |
| 300 | 1.117 | 47.38 | 39.25 | 29.09 | 130.55 | 4.182 | 24.899 |
| 350 | 1.112 | 47.83 | 39.48 | 29.50 | 131.65 | 4.837 | 25.419 |
| 400 | 1.109 | 48.13 | 39.64 | 29.77 | 132.38 | 5.497 | 25.837 |

Under 30 K the mesh is too coarse for the few modes that count. By 450 K the strain from warming has passed 1.7% in the mean or 3% in one direction, and a theory of first order gives no value.

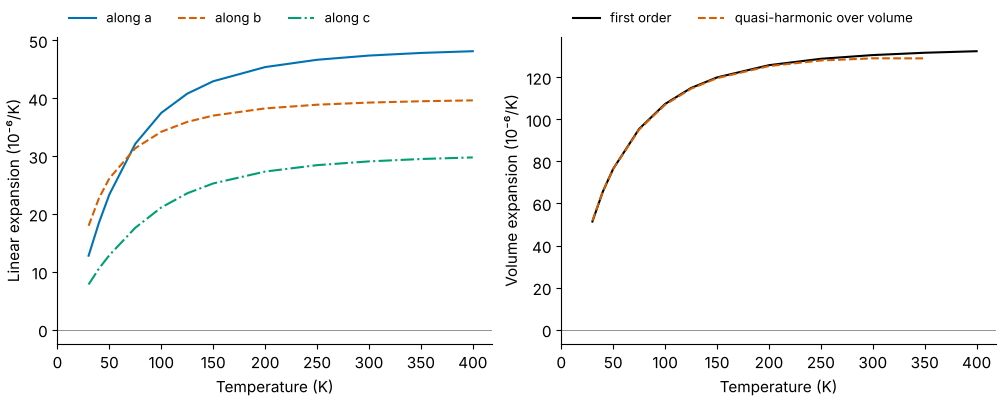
The coefficients of thermal expansion of S212, along the conventional cell's axes to first order (left) and of its volume (right). The first-order curves end before the strain from warming passes 1.7% in the mean or 3% in one direction. The quasi-harmonic curve ends where its least free energy leaves the volumes in the fit, or at 1,000 K.

#### The quasi-harmonic approximation over volume

At each of these volumes the cell's shape and the atoms were relaxed in the static potential, and the phonons were calculated again. Energies are in meV per atom, the static one being measured from the static minimum.

| Change (%) | Volume (Å³/atom) | Static energy | Static pressure (GPa) | Lowest mode (THz) | Mean (THz) | Phonons' free energy at 0 K | 300 K | 600 K | 900 K | In the fit |
| --- | --- | --- | --- | --- | --- | --- | --- | --- | --- | --- |
| −3.5 | 26.360 | 1.44 | 0.511 | 0.12 | 4.278 | 26.54 | −44.27 | −199.17 | −393.97 | yes |
| −2.0 | 26.770 | 0.45 | 0.272 | 0.11 | 4.220 | 26.18 | −45.65 | −201.87 | −398.00 | yes |
| −1.0 | 27.043 | 0.11 | 0.130 | 0.11 | 4.183 | 25.95 | −46.56 | −203.63 | −400.63 | yes |
| 0.0 | 27.316 | 0.00 | 0.000 | 0.10 | 4.147 | 25.72 | −47.46 | −205.40 | −403.26 | yes |
| 1.0 | 27.590 | 0.10 | −0.118 | 0.10 | 4.112 | 25.51 | −48.33 | −207.10 | −405.81 | yes |
| 2.0 | 27.863 | 0.40 | −0.224 | 0.10 | 4.080 | 25.31 | −49.13 | −208.66 | −408.14 | yes |
| 3.5 | 28.273 | 1.15 | −0.364 | 0.09 | 4.039 | 25.05 | −50.25 | −210.85 | −411.40 | yes |
| 5.0 | 28.682 | 2.24 | −0.482 | 0.05 | 4.000 | 24.81 | −51.35 | −213.00 | −414.61 | yes |
| 7.0 | 29.229 | 4.10 | −0.606 | 0.07i | 3.955 | 24.54 | −52.65 | −215.52 | −418.37 | no |
| 9.5 | 29.912 | 6.93 | −0.713 | 0.11i | 3.912 | 24.27 | −54.07 | −218.32 | −422.54 | no |

Modes that are imaginary or under 0.1 THz are left out of the sums, and take their entropy with them. So the fit uses the longest run of volumes round the static one in which a real lowest mode keeps a third of its frequency, the share that is left out changes by under 0.05%, the cell relaxed, and the results lie on smooth curves.

The static energy is fitted by a third-order Birch–Murnaghan curve, which gives the calculated pressures within 0.01 GPa, and the phonons' free energy by a parabola, which misses it at 300 K by at most 0.029 meV per atom. Their sum F is least at the equilibrium volume. There B = V·∂²F/∂V², α = (∂s/∂V)/B with s the entropy, and Cp = Cv + T·V·B·α².

| T (K) | Volume (Å³/atom) | B (GPa) | α volume (10⁻⁶/K) | The same to first order | Cp (J/(K mol of atoms)) |
| --- | --- | --- | --- | --- | --- |
| 0 | 27.5904 | 12.0 | 0.0 | 0.0 | 0.000 |
| 50 | 27.6444 | 11.8 | 76.4 | 76.5 | 11.244 |
| 75 | 27.7048 | 11.7 | 95.2 | 95.5 | 15.346 |
| 100 | 27.7750 | 11.5 | 107.0 | 107.3 | 18.151 |
| 125 | 27.8522 | 11.4 | 114.6 | 114.9 | 20.080 |
| 150 | 27.9341 | 11.2 | 119.6 | 119.9 | 21.427 |
| 200 | 28.1059 | 10.9 | 125.3 | 125.7 | 23.104 |
| 250 | 28.2847 | 10.6 | 128.0 | 128.8 | 24.067 |
| 300 | 28.4669 | 10.3 | 129.0 | 130.5 | 24.682 |
| 350 | 28.6515 | 10.1 | 129.0 | 131.7 | 25.106 |

By 400 K the least free energy has left the volumes in the fit, and no value is given.

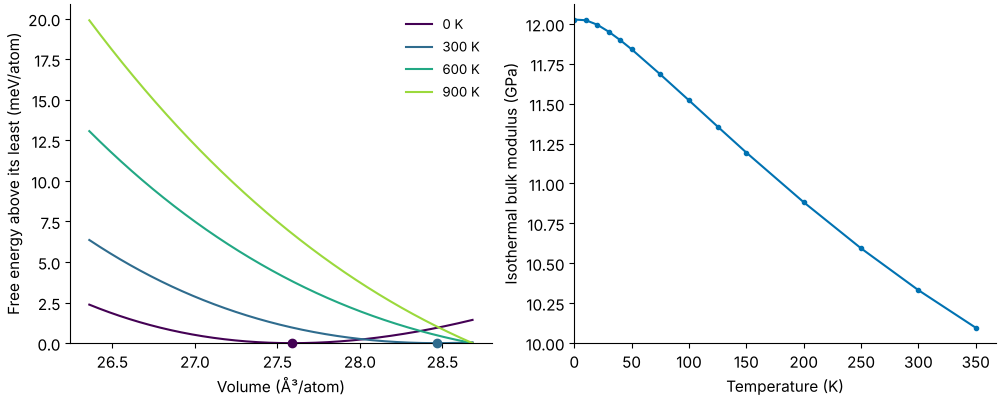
The fitted quasi-harmonic free energy of S212 against volume, each curve measured from its own lowest value, with a dot on each minimum that lies inside the range (left). The bulk modulus is the curvature at the minimum (right).

#### Error bars

The first-order calculation was repeated with a supercell of 84 atoms, a mesh of 10×8×4 and strains of ±1.0%. Its lowest mode is 0.01i THz. At 300 K the two runs give the following.

| Run | α along a (10⁻⁶/K) | along b | along c | α volume | γ = αBV/Cv | Static B (GPa) | Cp (J/(K mol of atoms)) | Entropy (J/(K mol of atoms)) |
| --- | --- | --- | --- | --- | --- | --- | --- | --- |
| Main | 47.38 | 39.25 | 29.09 | 130.55 | 1.12 | 12.35 | 24.90 | 41.47 |
| Repeated | 47.05 | 38.64 | 26.08 | 133.23 | 1.14 | 12.39 | 24.94 | 41.53 |

The fit over volume was repeated without an outer volume.

| Fit | B (GPa) | α volume (10⁻⁶/K) |
| --- | --- | --- |
| All volumes | 10.33 | 129.01 |
| Without the smallest | 10.65 | 123.75 |

The potential was tested against r²SCAN+rVV10 (with parallel spins, and no U) in a cell of 21 atoms of S212, at rest and with every atom moved at random by about 0.06 Å along each axis, one way and then the opposite way. The part of the forces that changes sign is harmonic, and the part that keeps its sign is anharmonic.

| Part | DFT's rms force (eV/Å) | The potential's over DFT's, by least squares | Rms miss |
| --- | --- | --- | --- |
| Harmonic | 0.5767 | 1.00 | 4% |
| Anharmonic | 0.1841 | 1.00 | 2% |

Scaling each set of constants to match DFT gives a further row. The expansion goes as the cubic constants over the square of the harmonic ones, γ as their plain ratio, B as the harmonic ones, and the entropy as −1.5R times their logarithm.

| Value | Source | Arithmetic | Change |
| --- | --- | --- | --- |
| Volume expansion, first order (10⁻⁶/K) | supercell, mesh and strain | 133.23 − 130.55 | 2.68 |
| Volume expansion, first order (10⁻⁶/K) | the two theories | 129.01 − 130.55 | −1.54 |
| Volume expansion, first order (10⁻⁶/K) | the potential against DFT | 130.55 × (1.00²/1.00 − 1) | 0.00 |
| Volume expansion, quasi-harmonic over volume (10⁻⁶/K) | the two theories | 130.55 − 129.01 | 1.54 |
| Volume expansion, quasi-harmonic over volume (10⁻⁶/K) | the fit's range | 123.75 − 129.01 | −5.26 |
| Volume expansion, quasi-harmonic over volume (10⁻⁶/K) | the potential against DFT | 129.01 × (1.00²/1.00 − 1) | 0.00 |
| Grüneisen parameter, αBV/Cv | supercell, mesh and strain | 1.14 − 1.12 | 0.02 |
| Grüneisen parameter, αBV/Cv | the two theories | −1.54 × 0.0086, which is BV/Cv in 10⁶ K | −0.01 |
| Grüneisen parameter, αBV/Cv | the potential against DFT | 1.12 × (1.00/1.00 − 1) | 0.00 |
| Cp (J/(K mol of atoms)) | supercell, mesh and strain | 24.94 − 24.90 | 0.04 |
| Cp (J/(K mol of atoms)) | the expansion's bar | 2 × 3.09/130.55 × 1.16, which is Cp − Cv | 0.05 |
| Vibrational entropy (J/(K mol of atoms)) | supercell, mesh and strain | 41.53 − 41.47 | 0.06 |
| Vibrational entropy (J/(K mol of atoms)) | the potential against DFT | 1.5R × ln 1.00 | 0.00 |
| Static bulk modulus (GPa) | supercell, mesh and strain | 12.39 − 12.35 | 0.04 |
| Static bulk modulus (GPa) | the potential against DFT | 12.35 × (1/1.00 − 1) | 0.00 |
| Bulk modulus, quasi-harmonic over volume (GPa) | the fit's range | 10.65 − 10.33 | 0.32 |
| Bulk modulus, quasi-harmonic over volume (GPa) | the potential against DFT | 10.33 × (1/1.00 − 1) | 0.00 |

A value's bar is the root of the sum of the squares of its changes, and at least one in the last place that is printed.

### The polymorph's values

| At 300 K | Value | Error bar | The bar covers |
| --- | --- | --- | --- |
| Volume expansion, first order (10⁻⁶/K) | 130.5 | ±3.1 | supercell, mesh and strain; the two theories; the potential against DFT |
| Volume expansion, quasi-harmonic over volume (10⁻⁶/K) | 129.0 | ±5.5 | the two theories; the fit's range; the potential against DFT |
| Grüneisen parameter, αBV/Cv | 1.12 | ±0.02 | supercell, mesh and strain; the two theories; the potential against DFT |
| Cp (J/(K mol of atoms)) | 24.90 | ±0.06 | supercell, mesh and strain; the expansion's bar |
| Vibrational entropy (J/(K mol of atoms)) | 41.47 | ±0.06 | supercell, mesh and strain; the potential against DFT |
| Static bulk modulus (GPa) | 12.3 | ±0.1 | supercell, mesh and strain; the potential against DFT |
| Bulk modulus, quasi-harmonic over volume (GPa) | 10.3 | ±0.3 | the fit's range; the potential against DFT |
| Cp (J/(g K)) | 0.380 | ±0.001 | supercell, mesh and strain; the expansion's bar |
| Debye temperature of the hot limit, from the mean square frequency (K) | 305 | not calculated | nothing |

The linear expansion of S212 at 300 K, to first order and in 10⁻⁶/K, is:

| Run | Along a | Along b | Along c | Least principal value | Middle | Greatest |
| --- | --- | --- | --- | --- | --- | --- |
| Main | 47.4 | 39.3 | 29.1 | 9.1 | 47.0 | 74.5 |
| Repeated with other settings | 47.0 | 38.6 | 26.1 | 2.4 | 45.3 | 85.5 |

As a test, six supercells were drawn from the harmonic phonons' own distribution of displacements, with zero-point motion. This is the rms force that the harmonic constants miss in them, as a share of the whole, at the first of 100, 300 and 600 K where it passes 40%. A large share need not shift an element's mean frequency much.

| T (K) | All atoms of S212 | Li | Fe | Br | Sn |
| --- | --- | --- | --- | --- | --- |
| 300 | 38% | 60% | 30% | 37% | 22% |
| 600 | 53% | 79% | 38% | 52% | 35% |

No bar covers anharmonicity beyond the quasi-harmonic level or the functional's error. The test against DFT enters only as overall ratios of the forces in a fixed cell, and strains nothing, so the potential's error can be far over these bars, most of all in the bulk modulus. The potential has no spins, so magnetic order, its heat capacity and its coupling to the lattice are left out. In S212 53% of the rms force at 600 K isn't harmonic, so its values at that temperature and above are rough. For Li in S212 60% of the rms force isn't harmonic at 300 K, so that element's motion is rough from there. No separate long-range electric term is added to the phonons, so the splitting of longitudinal from transverse optical modes is missing at Γ and rough near it. Values above room temperature assume that the phase survives.

Relaxed in the learned potential, S212 has the same structure as S327, with no atom over 0.01 Å from its counterpart. So these values are that one structure's, and can't tell those polymorphs apart.

## Thermal conductivity of the lattice of polymorph S212

The phonons here are calculated in the learned interatomic potential that was used for the structure search.

Phonons carry heat in two ways. Each mode travels as a particle until it is scattered, which gives κ = Σ c·v·v·τ/V from its heat capacity c, group velocity v and lifetime τ. Where branches lie closer together than their widths, heat also passes between them like a wave. That second part, the coherence, comes from the terms of the Green–Kubo formula that join two different branches at one wave vector, each weighted by a Lorentzian of their difference in frequency with the sum of their widths. It is negligible in simple crystals, but its share grows with temperature, and it can dominate in large or soft cells. Both need the modes' widths, and so the cubic part of the energy.

### Polymorph S212

The structure (21 atoms in the primitive cell) is at rest in the potential, and its harmonic constants come from a supercell of 231 atoms.

#### How anharmonic it is

Six supercells were drawn at each temperature from the harmonic phonons' own distribution of displacements, with zero-point motion and without modes under 0.3 THz. The measure is the rms of the force that the harmonic constants miss, over the rms of the whole force. Perturbation theory is taken here to be rough where that passes 0.4.

| T (K) | All atoms | Li | Fe | Br | Sn |
| --- | --- | --- | --- | --- | --- |
| 100 | 0.212 | 0.374 | 0.161 | 0.219 | 0.141 |
| 300 | 0.380 | 0.597 | 0.300 | 0.374 | 0.223 |
| 600 | 0.530 | 0.786 | 0.380 | 0.516 | 0.352 |

#### Third-order force constants

Each atom of the primitive cell was moved by ±0.03 Å along each axis, together with each atom within 6.86 Å of it, in a supercell of 126 atoms. That took 39,204 supercells. From the force F on a third atom, Φ = −[F(+,+) − F(+,−) − F(−,+) + F(−,−)]/(4h²), where h is the step. The constants were kept for the 28,935 ordered sets of three atoms, the first in the primitive cell, that all lie within that range of one another. They should not depend on the order of the three, and averaging over the orders changed them by 0.85%. They should also sum to zero over any one atom, since moving the whole crystal costs nothing. The cut-off breaks that rule slightly, and restoring it changed them by 0.49%.

#### Widths

A mode decays into two others, or merges with one, at a rate given by the golden rule, and its width is that rate over 2π. The sum runs over a mesh of 288 wave vectors, of which 146 are distinct, with tetrahedra for the conservation of energy. Natural isotopes add a width that doesn't depend on temperature. Widths here are full widths in THz, and a lifetime is τ = 1/(2π × width). These are the optical modes at Γ. The rule fails for a mode that is wider than its frequency, and overstates the isotopes' width in a flat branch. No separate long-range electric term is added to the phonons, so the splitting of longitudinal from transverse optical modes is missing at Γ and rough near it.

| Mode | THz | Width at 100 K | 300 K | 600 K | From isotopes | Lifetime at 300 K (ps) |
| --- | --- | --- | --- | --- | --- | --- |
| 4 | 0.82 | 0.0135 | 0.0500 | 0.1028 | 0.0000 | 3.18 |
| 5 | 0.88 | 0.0085 | 0.0321 | 0.0660 | 0.0000 | 4.95 |
| 6 | 1.07 | 0.0220 | 0.0851 | 0.1752 | 0.0001 | 1.87 |
| 7 | 1.12 | 0.0282 | 0.1236 | 0.2579 | 0.0001 | 1.29 |
| 8 | 1.30 | 0.0186 | 0.0685 | 0.1401 | 0.0004 | 2.31 |
| 9 | 1.44 | 0.0225 | 0.0803 | 0.1636 | 0.0003 | 1.97 |
| 10 | 1.64 | 0.0199 | 0.0698 | 0.1423 | 0.0002 | 2.27 |
| 11 | 1.71 | 0.0343 | 0.1359 | 0.2813 | 0.0004 | 1.17 |
| 12 | 1.76 | 0.0211 | 0.0789 | 0.1619 | 0.0003 | 2.01 |
| 13 | 1.77 | 0.0112 | 0.0414 | 0.0848 | 0.0004 | 3.81 |
| 14 | 1.88 | 0.0416 | 0.1466 | 0.2986 | 0.0003 | 1.08 |
| 15 | 1.88 | 0.0277 | 0.1114 | 0.2307 | 0.0004 | 1.42 |
| 16 | 1.95 | 0.0337 | 0.1506 | 0.3152 | 0.0005 | 1.05 |
| 17 | 2.04 | 0.0313 | 0.1105 | 0.2255 | 0.0002 | 1.44 |
| 18 | 2.09 | 0.0370 | 0.1500 | 0.3112 | 0.0006 | 1.06 |
| 19 | 2.18 | 0.0256 | 0.0964 | 0.1983 | 0.0008 | 1.64 |
| 20 | 2.28 | 0.0313 | 0.1365 | 0.2850 | 0.0003 | 1.16 |
| 21 | 2.32 | 0.0493 | 0.1815 | 0.3718 | 0.0009 | 0.873 |
| 22 | 2.38 | 0.0272 | 0.1026 | 0.2110 | 0.0006 | 1.54 |
| 23 | 2.49 | 0.0186 | 0.0639 | 0.1300 | 0.0009 | 2.45 |
| 24 | 2.52 | 0.0298 | 0.1051 | 0.2143 | 0.0011 | 1.50 |
| 25 | 2.69 | 0.0301 | 0.1075 | 0.2198 | 0.0016 | 1.46 |
| 26 | 2.87 | 0.0858 | 0.2821 | 0.5698 | 0.0005 | 0.563 |
| 27 | 2.88 | 0.0314 | 0.1025 | 0.2072 | 0.0014 | 1.53 |
| 28 | 2.97 | 0.1016 | 0.3320 | 0.6701 | 0.0007 | 0.478 |
| 29 | 3.09 | 0.0610 | 0.2053 | 0.4160 | 0.0018 | 0.768 |
| 30 | 3.16 | 0.0425 | 0.1470 | 0.2994 | 0.0020 | 1.07 |
| 31 | 3.25 | 0.0273 | 0.0896 | 0.1814 | 0.0021 | 1.73 |
| 32 | 3.29 | 0.1033 | 0.3254 | 0.6547 | 0.0028 | 0.485 |
| 33 | 3.32 | 0.0601 | 0.1949 | 0.3936 | 0.0023 | 0.807 |
| 34 | 3.42 | 0.0546 | 0.1908 | 0.3881 | 0.0102 | 0.792 |
| 35 | 3.45 | 0.0756 | 0.2396 | 0.4829 | 0.0053 | 0.650 |
| 36 | 3.53 | 0.0575 | 0.1979 | 0.4028 | 0.0022 | 0.795 |
| 37 | 3.57 | 0.0369 | 0.1202 | 0.2433 | 0.0056 | 1.27 |
| 38 | 4.20 | 0.3893 | 1.1740 | 2.3535 | 0.1008 | 0.125 |
| 39 | 4.28 | 0.3815 | 1.1741 | 2.3595 | 0.0276 | 0.132 |
| 40 | 4.31 | 0.1425 | 0.4791 | 0.9703 | 0.0037 | 0.330 |
| 41 | 4.38 | 0.0856 | 0.2899 | 0.5875 | 0.0058 | 0.538 |
| 42 | 5.41 | 0.3936 | 1.2823 | 2.5904 | 0.0458 | 0.120 |
| 43 | 5.48 | 0.5663 | 1.8922 | 3.8330 | 0.1944 | 0.0763 |
| 44 | 5.57 | 0.3279 | 1.0337 | 2.0808 | 0.0944 | 0.141 |
| 45 | 5.67 | 0.0235 | 0.0676 | 0.1348 | 0.0552 | 1.30 |
| 46 | 5.84 | 0.2836 | 0.9397 | 1.9020 | 0.0193 | 0.166 |
| 47 | 5.85 | 0.6642 | 1.9932 | 3.9918 | 0.0338 | 0.0785 |
| 48 | 6.08 | 0.0723 | 0.2267 | 0.4568 | 0.0235 | 0.636 |
| 49 | 6.15 | 0.0839 | 0.2614 | 0.5262 | 0.0045 | 0.599 |
| 50 | 6.45 | 0.5608 | 1.7127 | 3.4379 | 0.0285 | 0.0914 |
| 51 | 6.88 | 0.6596 | 1.8483 | 3.6730 | 0.0033 | 0.0860 |
| 52 | 6.91 | 1.0352 | 2.9278 | 5.8235 | 0.0048 | 0.0543 |
| 53 | 7.17 | 0.3718 | 1.0605 | 2.1121 | 0.0054 | 0.149 |
| 54 | 7.63 | 0.5477 | 1.5724 | 3.1350 | 0.0210 | 0.0999 |
| 55 | 7.68 | 0.8546 | 2.4799 | 4.9514 | 0.0272 | 0.0635 |
| 56 | 8.39 | 0.3295 | 0.9248 | 1.8380 | 0.0222 | 0.168 |
| 57 | 8.48 | 0.4726 | 1.2725 | 2.5170 | 0.0268 | 0.122 |
| 58 | 8.58 | 0.4259 | 1.0753 | 2.1091 | 0.0065 | 0.147 |
| 59 | 8.72 | 0.2319 | 0.5911 | 1.1607 | 0.0096 | 0.265 |
| 60 | 9.46 | 0.1207 | 0.3056 | 0.5992 | 0.0172 | 0.493 |
| 61 | 9.52 | 0.4369 | 1.1074 | 2.1708 | 0.1843 | 0.123 |
| 62 | 9.66 | 0.4497 | 1.1318 | 2.2166 | 0.0996 | 0.129 |
| 63 | 9.73 | 0.0917 | 0.2254 | 0.4401 | 0.0098 | 0.677 |

Over the whole mesh at 300 K, with the branches numbered by frequency and the means weighted by heat capacity:

| Branch | Mean THz | Heat capacity (kJ/(m³ K)) | Mean speed (km/s) | Mean width (THz) | Particle conductivity (mW/(m K)) |
| --- | --- | --- | --- | --- | --- |
| 1 | 0.66 | 24.0 | 0.941 | 0.0232 | 97.4 |
| 2 | 0.77 | 24.0 | 0.930 | 0.0281 | 87.7 |
| 3 | 0.92 | 23.9 | 0.935 | 0.0410 | 69.3 |
| 4 | 1.03 | 24.0 | 0.792 | 0.0519 | 27.8 |
| 5 | 1.14 | 24.0 | 0.676 | 0.0614 | 14.2 |
| 6 | 1.24 | 24.0 | 0.547 | 0.0702 | 7.0 |
| 7 | 1.32 | 24.0 | 0.460 | 0.0832 | 4.2 |
| 8 | 1.39 | 24.0 | 0.422 | 0.0867 | 3.5 |
| 9 | 1.47 | 24.0 | 0.394 | 0.0773 | 3.3 |
| 10 | 1.55 | 23.9 | 0.436 | 0.0760 | 4.1 |
| 11 | 1.63 | 23.9 | 0.369 | 0.0914 | 2.6 |
| 12 | 1.68 | 23.9 | 0.395 | 0.0953 | 2.9 |
| 13 | 1.74 | 23.9 | 0.374 | 0.0905 | 2.5 |
| 14 | 1.80 | 23.9 | 0.343 | 0.0952 | 2.1 |
| 15 | 1.86 | 23.9 | 0.359 | 0.1039 | 2.1 |
| 16 | 1.92 | 23.9 | 0.267 | 0.1063 | 1.2 |
| 17 | 2.00 | 23.9 | 0.326 | 0.1216 | 1.4 |
| 18 | 2.09 | 23.8 | 0.338 | 0.1217 | 1.5 |
| 19 | 2.20 | 23.8 | 0.277 | 0.1163 | 1.1 |
| 20 | 2.30 | 23.8 | 0.269 | 0.1053 | 1.1 |
| 21 | 2.38 | 23.8 | 0.312 | 0.1126 | 1.3 |
| 22 | 2.44 | 23.8 | 0.276 | 0.1150 | 1.0 |
| 23 | 2.49 | 23.8 | 0.262 | 0.1095 | 0.9 |
| 24 | 2.56 | 23.7 | 0.189 | 0.1136 | 0.5 |
| 25 | 2.64 | 23.7 | 0.260 | 0.1086 | 1.0 |
| 26 | 2.73 | 23.7 | 0.343 | 0.1511 | 1.1 |
| 27 | 2.86 | 23.7 | 0.160 | 0.1099 | 0.4 |
| 28 | 3.00 | 23.6 | 0.239 | 0.3037 | 0.3 |
| 29 | 3.09 | 23.6 | 0.239 | 0.1854 | 0.6 |
| 30 | 3.15 | 23.6 | 0.267 | 0.1540 | 0.8 |
| 31 | 3.20 | 23.5 | 0.266 | 0.2097 | 0.6 |
| 32 | 3.27 | 23.5 | 0.205 | 0.1844 | 0.4 |
| 33 | 3.32 | 23.5 | 0.236 | 0.1933 | 0.6 |
| 34 | 3.40 | 23.5 | 0.168 | 0.1856 | 0.2 |
| 35 | 3.43 | 23.5 | 0.130 | 0.1898 | 0.1 |
| 36 | 3.47 | 23.5 | 0.170 | 0.1887 | 0.2 |
| 37 | 3.57 | 23.4 | 0.142 | 0.1836 | 0.2 |
| 38 | 4.21 | 23.2 | 0.205 | 0.9236 | 0.1 |
| 39 | 4.37 | 23.1 | 0.373 | 1.1447 | 0.2 |
| 40 | 4.46 | 23.1 | 0.343 | 0.7094 | 0.3 |
| 41 | 4.54 | 23.0 | 0.439 | 1.0087 | 0.3 |
| 42 | 5.44 | 22.6 | 0.148 | 1.9011 | 0.0 |
| 43 | 5.53 | 22.6 | 0.263 | 1.4708 | 0.1 |
| 44 | 5.63 | 22.5 | 0.295 | 1.0234 | 0.1 |
| 45 | 5.68 | 22.5 | 0.146 | 0.4934 | 0.1 |
| 46 | 5.83 | 22.4 | 0.546 | 1.3467 | 0.3 |
| 47 | 5.99 | 22.3 | 0.335 | 0.5773 | 0.3 |
| 48 | 6.07 | 22.3 | 0.156 | 0.4011 | 0.1 |
| 49 | 6.14 | 22.2 | 0.456 | 0.8872 | 0.3 |
| 50 | 6.41 | 22.1 | 0.681 | 1.3917 | 0.5 |
| 51 | 6.63 | 21.9 | 0.804 | 1.9852 | 0.5 |
| 52 | 6.89 | 21.8 | 0.898 | 1.7368 | 0.7 |
| 53 | 7.37 | 21.5 | 0.754 | 2.7035 | 0.3 |
| 54 | 7.72 | 21.2 | 0.665 | 2.1574 | 0.3 |
| 55 | 7.88 | 21.1 | 0.629 | 1.8981 | 0.3 |
| 56 | 8.24 | 20.9 | 0.485 | 1.0659 | 0.3 |
| 57 | 8.44 | 20.7 | 0.604 | 1.1028 | 0.4 |
| 58 | 8.70 | 20.5 | 0.787 | 1.1100 | 0.7 |
| 59 | 8.97 | 20.3 | 0.804 | 1.1445 | 0.7 |
| 60 | 9.39 | 20.0 | 0.422 | 0.5387 | 0.5 |
| 61 | 9.53 | 19.9 | 0.314 | 1.0168 | 0.2 |
| 62 | 9.67 | 19.8 | 0.277 | 0.5789 | 0.2 |
| 63 | 9.80 | 19.7 | 0.312 | 0.7841 | 0.2 |

The heat capacity comes to 1.44 MJ/(m³ K), and the last column to 0.355 W/(m K). The mean mode moves at 0.41 km/s and has a width of 0.54 THz, against a mean spacing between branches of 9.91/63 = 0.16 THz. Weighted by the particle conductivity, the median speed is 1.27 km/s, the median lifetime 8.7 ps and the median mean free path 11 nm.

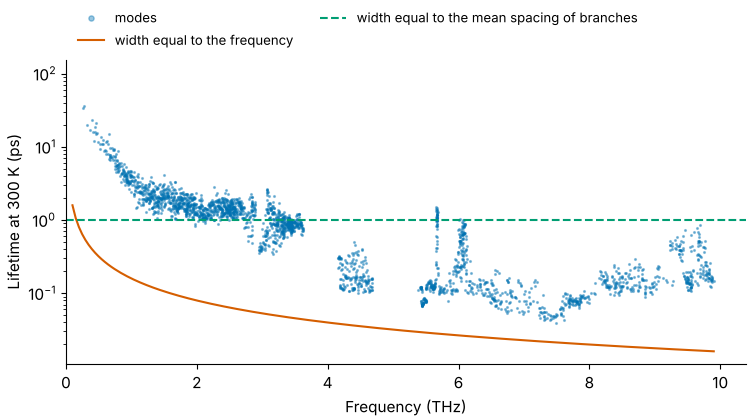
The lifetimes at 300 K of 2,500 modes of S212, picked at random from the mesh's distinct wave vectors. Modes below the dashed line overlap their neighbours, as do some above it where branches crowd. Below the solid line a mode would hardly oscillate, and none of those drawn lies there.

#### The conductivity

Conductivities are in W/(m K). x, y and z are the Cartesian axes in which the conventional cell's unit vectors are a = (1.000, 0.000, 0.000), b = (−0.431, 0.902, 0.000), c = (−0.232, −0.147, 0.962).

| T (K) | xx | yy | zz | yz | xz | xy | Mean as particles | Mean between branches | Mean in total | Width ÷ frequency, capped at 100%, mean by heat capacity |
| --- | --- | --- | --- | --- | --- | --- | --- | --- | --- | --- |
| 50 | 4.387 | 1.928 | 3.154 | −0.401 | −0.311 | 0.077 | 3.119 | 0.037 | 3.156 | 0.8% |
| 100 | 1.805 | 0.823 | 1.336 | −0.172 | −0.128 | 0.031 | 1.222 | 0.099 | 1.321 | 2.7% |
| 150 | 1.201 | 0.550 | 0.916 | −0.122 | −0.083 | 0.022 | 0.752 | 0.137 | 0.889 | 4.7% |
| 200 | 0.943 | 0.434 | 0.740 | −0.102 | −0.064 | 0.018 | 0.546 | 0.160 | 0.706 | 6.5% |
| 300 | 0.708 | 0.332 | 0.581 | −0.083 | −0.046 | 0.014 | 0.355 | 0.185 | 0.540 | 10.2% |
| 400 | 0.597 | 0.288 | 0.505 | −0.073 | −0.037 | 0.012 | 0.264 | 0.200 | 0.463 | 13.7% |
| 500 | 0.532 | 0.265 | 0.461 | −0.067 | −0.032 | 0.010 | 0.210 | 0.209 | 0.419 | 17.2% |
| 600 | 0.490 | 0.252 | 0.431 | −0.062 | −0.028 | 0.009 | 0.175 | 0.216 | 0.391 | 20.7% |
| 750 | 0.448 | 0.241 | 0.401 | −0.057 | −0.023 | 0.007 | 0.139 | 0.224 | 0.364 | 25.9% |
| 900 | 0.421 | 0.237 | 0.382 | −0.054 | −0.019 | 0.005 | 0.116 | 0.230 | 0.347 | 30.8% |

At 300 K the principal values are 0.307, 0.587 and 0.727, and the terms between branches give 34% of the mean. From 300 to 600 K the mean goes as T to the power −0.47, where particles with a classical heat capacity would give −1. The value at 50 K hangs on few modes, and is the least sure.

With the heat capacity C, the mean conductivity gives the diffusivity κ/C, which sets how fast a change of temperature spreads, and the effusivity √(κC), which sets how much heat a surface takes up.

| T (K) | κ (W/(m K)) | C (MJ/(m³ K)) | Diffusivity (mm²/s) | Effusivity (W √s/(m² K)) |
| --- | --- | --- | --- | --- |
| 100 | 1.32 | 1.08 | 1.22 | 1200 |
| 300 | 0.540 | 1.44 | 0.374 | 880 |
| 600 | 0.391 | 1.50 | 0.261 | 760 |

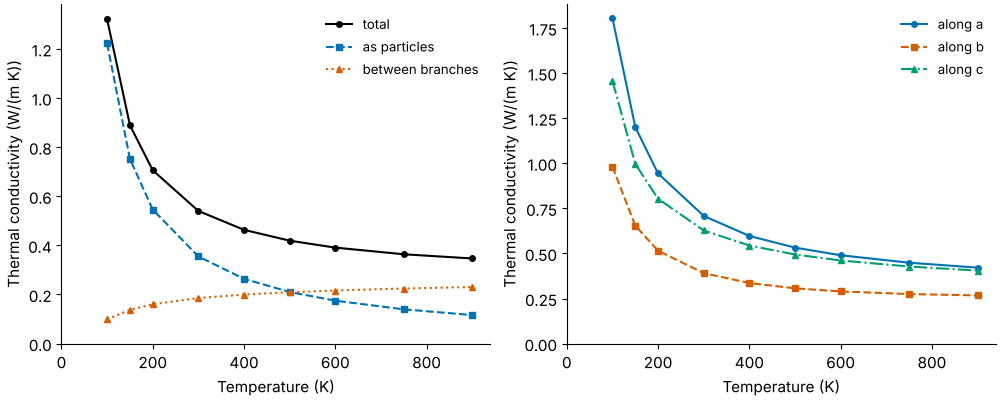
The lattice's thermal conductivity of S212, from the first run (on a mesh, with Lorentzian lines), as the mean over directions with its two parts (left), and in total along the conventional cell's axes (right).

#### Which phonons carry it

| Frequency (THz) | Particle conductivity at 300 K (mW/(m K)) |
| --- | --- |
| 0.00 to 0.50 | 109.9 |
| 0.50 to 0.99 | 164.0 |
| 0.99 to 1.49 | 39.4 |
| 1.49 to 1.98 | 18.8 |
| 1.98 to 2.48 | 7.1 |
| 2.48 to 2.97 | 3.8 |
| 2.97 to 3.47 | 3.7 |
| 3.47 to 3.97 | 0.3 |
| 3.97 to 4.46 | 0.5 |
| 4.46 to 4.96 | 0.3 |
| 4.96 to 5.45 | 0.0 |
| 5.45 to 5.95 | 0.7 |
| 5.95 to 6.44 | 0.9 |
| 6.44 to 6.94 | 1.1 |
| 6.94 to 7.43 | 0.5 |
| 7.43 to 7.93 | 0.6 |
| 7.93 to 8.43 | 0.6 |
| 8.43 to 8.92 | 1.2 |
| 8.92 to 9.42 | 0.8 |
| 9.42 to 9.91 | 0.6 |

| Mean free path up to (nm) | Share of the particle conductivity |
| --- | --- |
| 0.060 | 0.3% |
| 0.12 | 1.4% |
| 0.24 | 2.7% |
| 0.48 | 4.8% |
| 0.96 | 9.7% |
| 1.9 | 16.9% |
| 3.9 | 24.7% |
| 7.7 | 39.2% |
| 15 | 57.8% |
| 31 | 78.1% |

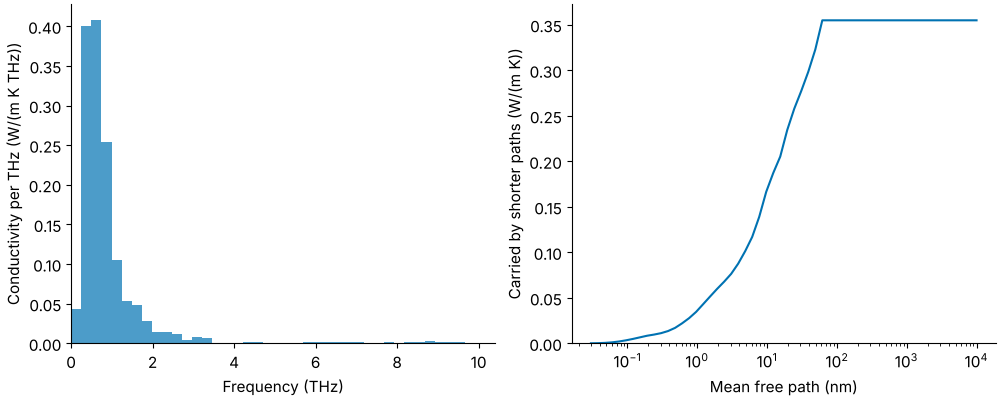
Which phonons of S212 carry the particle part of the conductivity at 300 K, by frequency (left) and accumulated over mean free path (right). Half of it comes from under 0.7 THz, and half from paths shorter than 11 nm.

Walls a distance L apart add a rate of about v/L to each mode. This is the mean conductivity with them, taking the terms between branches as unchanged, beside that of an isotopically pure crystal.

| T (K) | Large crystal | L = 10 nm | L = 30 nm | L = 100 nm | L = 1,000 nm | No isotopes |
| --- | --- | --- | --- | --- | --- | --- |
| 100 | 1.32 | 0.450 | 0.676 | 0.946 | 1.25 | 1.33 |
| 300 | 0.540 | 0.365 | 0.435 | 0.493 | 0.534 | 0.541 |
| 600 | 0.391 | 0.327 | 0.358 | 0.378 | 0.389 | 0.391 |

#### Convergence

At 300 K, as means over directions in W/(m K):

| Run | Wave vectors | Range of the constants (Å) | As particles | Between branches | Total |
| --- | --- | --- | --- | --- | --- |
| Main | 288 | 6.86 | 0.355 | 0.185 | 0.540 |
| Coarser mesh | 126 | 6.86 | 0.328 | 0.187 | 0.515 |
| Coarser mesh and shorter range | 126 | 5.63 | 0.304 | 0.188 | 0.492 |

The bar below also uses the test against r²SCAN+rVV10 that was made for the thermal expansion, in which the potential's harmonic forces were 1.00 times DFT's, and its anharmonic ones 1.00 times.

The runs' differences give an error bar on the mean at 300 K. Where the finer mesh gives more, what a mesh misses is taken to go as its spacing. The particle part goes as the harmonic constants to the power 3.5, over the square of the cubic ones, and the coherence roughly as the root of the harmonic ones. Scaling each set to match DFT's forces gives the last two rows.

| Source | Arithmetic | Change (W/(m K)) |
| --- | --- | --- |
| Mesh, carried on to an endless one | (0.540 − 0.515)/(∛(288/126) − 1) | 0.079 |
| Range of the constants | 0.492 − 0.515 | −0.023 |
| The potential against DFT, in the particle part | 0.355 × (1.00²/1.00^3.5 − 1) | 0.000 |
| The potential against DFT, in the coherence | 0.185 × (1/√1.00 − 1) | 0.000 |

The root of the sum of their squares is 0.082 W/(m K).

A finite mesh misses the longest sound waves, and relaxation times treat collisions that keep the crystal momentum as if they resisted the flow. Both tend to make the value too low, and leaving out four-phonon scattering and defects makes it too high.

### The polymorph's values

At 300 K the mean is 0.54 ± 0.08 W/(m K). That bar is the mean's alone, and covers the mesh and the range of the third-order constants, and the potential's difference from DFT. It doesn't cover the harmonic supercell's size, four-phonon scattering, the shift of frequencies with temperature or defects, which may matter more.

At 300 K S212 conducts 0.708, 0.391 and 0.627 W/(m K) along its conventional axes a, b and c. Half of its particle part comes from mean free paths under 11 nm, and grains of 30 nm would bring the mean down to 0.435 W/(m K).

The formula for the coherence counts beating within one layer, chain or molecular unit as flow, even where no force joins that unit to the next. So it can overstate the conductivity across weak bonds, and with it the mean, which the bar doesn't cover. In S212 the modes' widths at 300 K average 10% of their frequencies, counting none as over 100%, and modes wider than their frequency hold 0.0% of the heat capacity. The theory takes the widths to be small, so the value is far rougher than its bar. The potential has no spins, so magnetic order, its heat capacity and its coupling to the lattice are left out. In S212 53% of the rms force at 600 K isn't harmonic, so its values at that temperature and above are rough. For Li in S212 60% of the rms force isn't harmonic at 300 K, so that element's motion is rough from there. No separate long-range electric term is added to the phonons, so the splitting of longitudinal from transverse optical modes is missing at Γ and rough near it. The values are for a perfect crystal, and assume that the phase survives at each temperature.

Relaxed in the learned potential, S212 has the same structure as S327, with no atom over 0.01 Å from its counterpart. So these values are that one structure's, and can't tell those polymorphs apart.



## Inelastic neutron scattering of polymorph S212

The phonons here are calculated in the learned interatomic potential that was used for the structure search.

A neutron that creates a phonon loses that phonon's energy, so the scattering at each momentum transfer Q maps the spectrum. For one mode of angular frequency ω and eigenvector e, the strength is |Σ b·exp(−Q·U·Q/2)·(Q·e)/√m|²·(n + 1)·ħ/(2ω). Σ runs over the primitive cell's N atoms, b is the natural element's coherent scattering length in pymatgen's table, U the atom's mean square displacement, m its mass and n the mode's occupation. The dynamical matrix is taken at Q with the atoms' positions in its phases, so e already holds the phase factor through which the atoms interfere. S(Q, E) is the sum of the strengths in an energy bin, averaged over the directions of Q, and divided by N and by the bin's width. Modes under 0.1 THz are left out.

### Polymorph S212

The phonons are the learned potential's, from a supercell of 231 atoms. In each of 40 shells of Q, 0.25 1/Å thick, 100 vectors were drawn at random. The table gives S(Q, E) in thousandths of fm² per meV and atom, averaged over ranges of Q in 1/Å. Empty rows are skipped. Below the optical modes the scattering comes from few of the vectors, and is the least sure. Warming fills the low modes, but its thermal factor also weakens every one-phonon line, so the warm spectrum can lie under the cold one at high energies.

| Energy (meV) | 20 K, Q 0 to 2 | 20 K, Q 2 to 4 | 20 K, Q 4 to 6 | 20 K, Q 6 to 8 | 20 K, Q 8 to 10 | 300 K, Q 2 to 10 |
| --- | --- | --- | --- | --- | --- | --- |
| 0.0 to 1.1 | 1.8 | 47.0 | 78.5 | 147.6 | 307.4 | 539.1 |
| 1.1 to 2.1 | 5.3 | 56.8 | 159.1 | 210.8 | 407.7 | 667.7 |
| 2.1 to 3.2 | 9.4 | 103.3 | 216.7 | 295.1 | 510.0 | 734.9 |
| 3.2 to 4.3 | 13.5 | 108.5 | 251.3 | 503.4 | 694.4 | 762.8 |
| 4.3 to 5.3 | 12.9 | 119.3 | 271.7 | 485.9 | 750.4 | 668.0 |
| 5.3 to 6.4 | 14.9 | 124.8 | 255.8 | 501.3 | 724.8 | 569.8 |
| 6.4 to 7.5 | 14.5 | 110.8 | 278.1 | 476.2 | 729.2 | 509.6 |
| 7.5 to 8.5 | 11.3 | 87.6 | 211.9 | 383.8 | 550.5 | 353.6 |
| 8.5 to 9.6 | 6.7 | 49.7 | 122.7 | 214.1 | 330.4 | 173.0 |
| 9.6 to 10.7 | 9.3 | 76.2 | 172.1 | 319.6 | 466.2 | 238.0 |
| 10.7 to 11.7 | 4.8 | 35.9 | 92.7 | 157.7 | 228.8 | 113.1 |
| 11.7 to 12.8 | 3.7 | 37.7 | 89.3 | 162.1 | 246.3 | 105.8 |
| 12.8 to 13.9 | 6.5 | 56.6 | 135.8 | 248.7 | 385.4 | 160.8 |
| 13.9 to 14.9 | 5.6 | 41.0 | 118.2 | 203.1 | 301.3 | 128.8 |
| 14.9 to 16.0 | 0.2 | 1.4 | 3.4 | 6.2 | 9.8 | 4.0 |
| 17.1 to 18.1 | 1.8 | 15.6 | 37.9 | 61.7 | 84.8 | 33.4 |
| 18.1 to 19.2 | 2.3 | 16.0 | 40.0 | 62.6 | 83.6 | 32.5 |
| 19.2 to 20.2 | 0.3 | 1.5 | 4.1 | 6.2 | 9.9 | 2.8 |
| 21.3 to 22.4 | 0.1 | 0.7 | 2.0 | 2.8 | 4.6 | 1.5 |
| 22.4 to 23.4 | 3.2 | 19.7 | 48.7 | 80.5 | 104.5 | 34.5 |
| 23.4 to 24.5 | 1.8 | 9.7 | 22.6 | 42.4 | 57.0 | 18.7 |
| 24.5 to 25.6 | 2.8 | 16.5 | 44.5 | 76.8 | 109.4 | 31.1 |
| 25.6 to 26.6 | 0.8 | 4.6 | 12.5 | 19.6 | 25.0 | 8.2 |
| 26.6 to 27.7 | 0.9 | 6.7 | 15.3 | 25.0 | 34.7 | 10.4 |
| 27.7 to 28.8 | 0.7 | 3.4 | 8.7 | 14.5 | 21.3 | 5.8 |
| 28.8 to 29.8 | 0.5 | 2.8 | 6.3 | 11.6 | 14.1 | 4.3 |
| 29.8 to 30.9 | 0.6 | 3.4 | 8.0 | 14.4 | 18.4 | 5.1 |
| 30.9 to 32.0 | 0.9 | 4.8 | 11.5 | 19.2 | 24.0 | 7.1 |
| 32.0 to 33.0 | 1.2 | 4.7 | 12.1 | 21.3 | 27.7 | 7.5 |
| 33.0 to 34.1 | 1.1 | 5.3 | 14.8 | 25.7 | 39.3 | 8.9 |
| 34.1 to 35.2 | 1.7 | 7.9 | 25.2 | 41.8 | 56.0 | 14.0 |
| 35.2 to 36.2 | 1.5 | 6.2 | 20.0 | 31.1 | 41.7 | 10.8 |
| 36.2 to 37.3 | 1.0 | 4.8 | 12.6 | 24.2 | 29.3 | 7.6 |
| 37.3 to 38.4 | 0.7 | 2.8 | 5.9 | 14.2 | 24.2 | 4.6 |
| 38.4 to 39.4 | 2.0 | 10.2 | 28.0 | 50.6 | 63.0 | 17.0 |
| 39.4 to 40.5 | 2.7 | 12.4 | 41.1 | 65.9 | 95.1 | 23.6 |
| 40.5 to 41.6 | 0.7 | 3.2 | 10.0 | 17.8 | 26.6 | 6.1 |

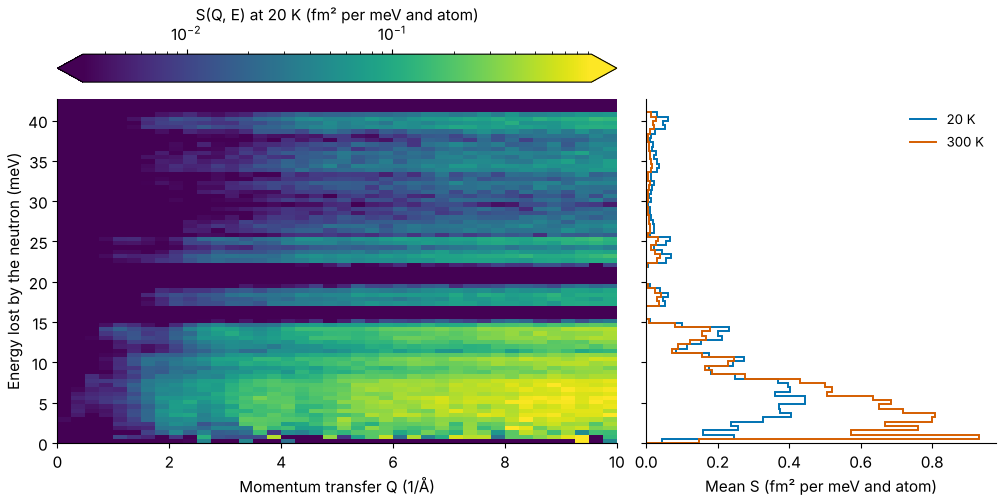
The coherent one-phonon scattering by a powder of S212 at 20 K (left, on a logarithmic scale), and its mean over Q from 2 to 10 1/Å at two temperatures (right). The speckle comes from sampling 100 vectors in each shell of Q.

These are the peaks of the mean spectrum at 20 K. A peak is a bin, 0.53 meV wide, that stands over three combined standard errors above the dip between it and any higher one. The search starts after the first bin that lies wholly above 0.1 THz, and at most the ten highest are listed.

| Energy (meV) | THz | S (fm² per meV and atom) | Standard error of S over ten batches of directions |
| --- | --- | --- | --- |
| 5.6 | 1.35 | 0.4439 | ±0.0133 |
| 6.7 | 1.61 | 0.4015 | ±0.0104 |
| 10.4 | 2.51 | 0.2735 | ±0.0064 |
| 14.1 | 3.41 | 0.2305 | ±0.0040 |
| 18.4 | 4.44 | 0.0620 | ±0.0014 |
| 23.2 | 5.60 | 0.0706 | ±0.0017 |
| 25.3 | 6.12 | 0.0672 | ±0.0020 |
| 26.9 | 6.51 | 0.0231 | ±0.0007 |
| 34.4 | 8.31 | 0.0358 | ±0.0014 |
| 40.2 | 9.73 | 0.0614 | ±0.0015 |

### Limits

As a test, six supercells were drawn from the harmonic phonons' own distribution of displacements, with zero-point motion. This is the rms force that the harmonic constants miss in them, as a share of the whole, at the first of 100, 300 and 600 K where it passes 40%. A large share need not shift an element's mean frequency much.

| T (K) | All atoms of S212 | Li | Fe | Br | Sn |
| --- | --- | --- | --- | --- | --- |
| 300 | 38% | 60% | 30% | 37% | 22% |
| 600 | 53% | 79% | 38% | 52% | 35% |

The bars cover the sampling alone. Incoherent scattering, absorption, scattering by several phonons and the modes' widths are left out, as is which Q and E an instrument can reach. In S212 53% of the rms force at 600 K isn't harmonic, so its values at that temperature and above are rough. For Li in S212 60% of the rms force isn't harmonic at 300 K, so that element's motion is rough from there. No separate long-range electric term is added to the phonons, so the splitting of longitudinal from transverse optical modes is missing at Γ and rough near it. The potential has no spins, and magnetic scattering is left out.

Relaxed in the learned potential, S212 has the same structure as S327, with no atom over 0.01 Å from its counterpart. So these values are that one structure's, and can't tell those polymorphs apart.

## Powder patterns and thermal motion of polymorph S212

DFT here is VASP in r²SCAN+rVV10.

The phonons here are calculated in the learned interatomic potential that was used for the structure search.

A powder pattern is how a laboratory would recognise the phase. The lines' places follow from the cell by Bragg's law, λ = 2d sin θ, and their strengths from the structure factor F = Σ f·exp(−2π² g·U·g)·exp(2πi g·r), summed over the atoms. Here g is the reciprocal vector of length 1/d, r an atom's place, U its tensor of mean square displacements, and f its scattering strength. For X-rays f starts at the atomic number and falls with sin θ/λ, and for neutrons it's a fixed length, which doesn't grow with the atomic number. Both come from standard tables for neutral, natural atoms. The wavelength is set to λ = 1.5406 Å (copper Kα₁) throughout.

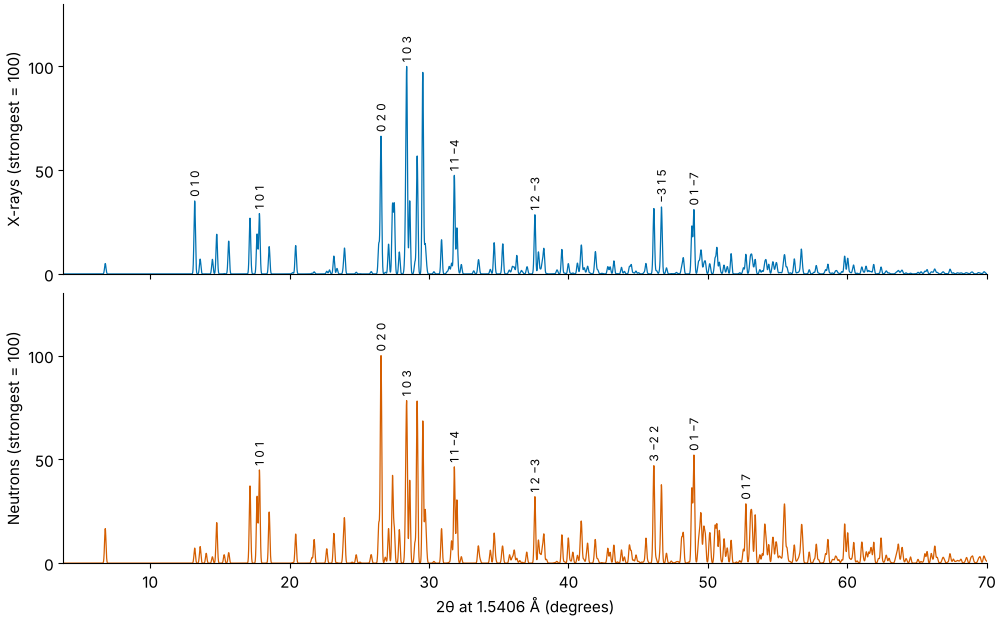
The calculated powder pattern of S212, for X-rays (top) and neutrons (bottom). Lines are given a full width of 0.12°, and some strong peaks are labelled, in the conventional cell of S212, by the reflection that adds the most at their top.

### Polymorph S212

DFT's static cell, in P-1, has a = 6.802, b = 7.396 and c = 13.400 Å, with α = 91.6°, β = 103.5° and γ = 115.7°. The thermal strain comes from the learned potential's phonons in twelve strained cells. To first order it is the elastic compliance times Σ E·γ/V, where E is a mode's energy with its zero-point part, γ its Grüneisen tensor and V the volume. At 300 K that gives 1.53%, 1.23% and 0.97% along a, b and c. The cell then has a = 6.906, b = 7.488 and c = 13.531 Å, with α = 90.8°, β = 103.7° and γ = 115.4°, which is 4.2% larger in volume. The fractional coordinates are left as DFT's.

#### Thermal motion

An atom of mass m has U = Σ E·e·e*/(m·ω²), averaged over the mesh's wave vectors and summed over the branches, where E is a mode's energy with its zero-point part and e the atom's part of its eigenvector. These come from the learned potential's harmonic phonons, on a mesh of 12×12×6. A finite mesh misses a little of the longest waves' motion. At 300 K the distinct sites have the following, in Å², with B = 8π²U for the mean.

| Element and Wyckoff letter | x | y | z | Least U | Middle | Greatest | Mean U | B |
| --- | --- | --- | --- | --- | --- | --- | --- | --- |
| Li i | 0.8998 | 0.0771 | 0.7114 | 0.0311 | 0.0467 | 0.0690 | 0.0489 | 3.86 |
| Li i | 0.4614 | 0.0523 | 0.8612 | 0.0318 | 0.0358 | 0.0584 | 0.0420 | 3.32 |
| Fe i | 0.6447 | 0.8079 | 0.3830 | 0.0199 | 0.0215 | 0.0324 | 0.0246 | 1.94 |
| Br i | 0.8474 | 0.1224 | 0.3290 | 0.0263 | 0.0274 | 0.0300 | 0.0279 | 2.20 |
| Br i | 0.8581 | 0.6327 | 0.3797 | 0.0239 | 0.0267 | 0.0514 | 0.0340 | 2.69 |
| Br i | 0.5769 | 0.8064 | 0.5451 | 0.0208 | 0.0337 | 0.0437 | 0.0327 | 2.58 |
| Br i | 0.6694 | 0.8212 | 0.8285 | 0.0171 | 0.0251 | 0.0292 | 0.0238 | 1.88 |
| Br i | 0.1923 | 0.7737 | 0.9616 | 0.0173 | 0.0254 | 0.0295 | 0.0241 | 1.90 |
| Br i | 0.7643 | 0.7312 | 0.1030 | 0.0197 | 0.0265 | 0.0283 | 0.0248 | 1.96 |
| Br i | 0.7035 | 0.3353 | 0.7485 | 0.0228 | 0.0305 | 0.0349 | 0.0294 | 2.32 |
| Sn a | 0.0000 | 0.0000 | 0.0000 | 0.0154 | 0.0165 | 0.0236 | 0.0185 | 1.46 |

| T (K) | Mean U of Li | Mean U of Fe | Mean U of Br | Mean U of Sn |
| --- | --- | --- | --- | --- |
| 0 | 0.0129 | 0.0027 | 0.0030 | 0.0017 |
| 100 | 0.0196 | 0.0087 | 0.0098 | 0.0064 |
| 200 | 0.0318 | 0.0166 | 0.0189 | 0.0124 |
| 300 | 0.0455 | 0.0246 | 0.0281 | 0.0185 |
| 400 | 0.0595 | 0.0327 | 0.0374 | 0.0246 |
| 600 | 0.0881 | 0.0488 | 0.0560 | 0.0368 |
| 900 | 0.1313 | 0.0732 | 0.0839 | 0.0552 |

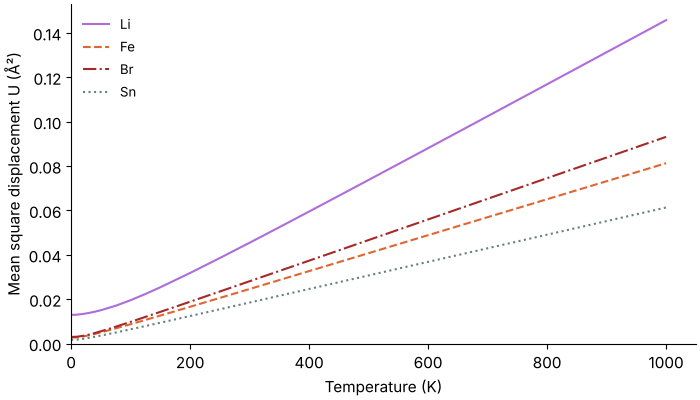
The harmonic mean square displacement along one direction in S212, averaged over directions and over each element's atoms. What remains at 0 K is zero-point motion.

#### The strongest X-ray line, worked through

For −2 2 1, d = 3.0204 Å, so 2θ = 29.55° and sin θ/λ = 0.1655 per Å. Each element's sum is over its atoms in the calculated cell of 21, and holds their phases and thermal factors.

| Element | f (electrons) | Sum, real part | Imaginary part |
| --- | --- | --- | --- |
| Li | 1.84 | 3.369 | 0.000 |
| Fe | 21.26 | −0.479 | 0.000 |
| Br | 29.34 | 11.281 | 0.000 |
| Sn | 42.36 | 0.964 | 0.000 |

Adding f times each sum gives |F| = 367.9 electrons. The line's strength is |F|² times the number of equivalent reflections, 2, times the Lorentz and polarisation factor (1 + cos²2θ)/(sin²θ·cos θ) = 27.9. Neutrons have the same form without the factor 1 + cos²2θ.

#### Lines

From 2θ = 3.1° to 70°, 308 distinct reflections reach 1% of the strongest for X-rays or for neutrons. These are the 150 strongest. Reflections that overlap are listed apart.

| h k l | d (Å) | 2θ (°) | Equivalents | X-ray F (electrons) | X-ray strength (strongest = 100) | Neutron F (fm) | Neutron strength (strongest = 100) |
| --- | --- | --- | --- | --- | --- | --- | --- |
| 0 0 1 | 13.0271 | 6.78 | 2 | 18.6 | 5.2 | 8.3 | 22.0 |
| 0 1 0 | 6.7056 | 13.19 | 2 | 96.2 | 36.4 | 10.7 | 9.6 |
| 0 0 2 | 6.5135 | 13.58 | 2 | 44.7 | 7.4 | 11.5 | 10.5 |
| 0 1 −1 | 6.3123 | 14.02 | 2 | 3.5 | 0.0 | 9.2 | 6.3 |
| 1 0 −1 | 6.1199 | 14.46 | 2 | 47.2 | 7.3 | 7.6 | 4.0 |
| 1 −1 0 | 5.9908 | 14.78 | 2 | 78.5 | 19.2 | 19.1 | 24.6 |
| −1 1 1 | 5.7839 | 15.31 | 2 | 8.4 | 0.2 | 9.2 | 5.4 |
| 0 1 1 | 5.6644 | 15.63 | 2 | 76.7 | 16.4 | 10.5 | 6.7 |
| 1 0 −2 | 5.1653 | 17.15 | 2 | 100.4 | 23.2 | 28.8 | 41.6 |
| 1 −1 1 | 5.1558 | 17.18 | 2 | 48.6 | 5.4 | 13.4 | 9.0 |
| 0 1 −2 | 5.0163 | 17.67 | 2 | 95.6 | 19.8 | 29.9 | 42.3 |
| 1 0 1 | 4.9694 | 17.83 | 2 | 118.9 | 30.0 | 35.7 | 59.2 |
| −1 1 2 | 4.7832 | 18.53 | 2 | 83.4 | 13.6 | 27.5 | 32.5 |
| 0 0 3 | 4.3424 | 20.44 | 2 | 93.9 | 14.1 | 22.8 | 18.5 |
| 1 0 −3 | 4.0809 | 21.76 | 2 | 27.3 | 1.1 | 21.8 | 15.0 |
| 1 0 2 | 3.9202 | 22.66 | 2 | 32.2 | 1.3 | 17.7 | 9.2 |
| 1 1 −1 | 3.8352 | 23.17 | 2 | 85.0 | 8.9 | 26.0 | 18.9 |
| 1 1 0 | 3.7261 | 23.86 | 2 | 44.9 | 2.3 | 21.6 | 12.3 |
| 1 −2 0 | 3.7139 | 23.94 | 2 | 102.7 | 12.2 | 30.6 | 24.5 |
| −1 2 1 | 3.5906 | 24.78 | 2 | 28.3 | 0.9 | 14.7 | 5.3 |
| 0 1 3 | 3.4426 | 25.86 | 2 | 33.1 | 1.1 | 14.1 | 4.5 |
| 1 1 1 | 3.3739 | 26.40 | 2 | 124.9 | 14.7 | 33.7 | 24.8 |
| 0 2 −1 | 3.3562 | 26.54 | 2 | 173.3 | 27.9 | 40.4 | 35.1 |
| 2 −1 0 | 3.3540 | 26.56 | 2 | 66.0 | 4.0 | 29.3 | 18.4 |
| 0 2 0 | 3.3528 | 26.56 | 2 | 204.8 | 38.9 | 61.7 | 81.7 |
| 1 −1 3 | 3.2883 | 27.10 | 2 | 129.3 | 14.8 | 32.6 | 22.0 |
| 0 0 4 | 3.2568 | 27.36 | 2 | 36.1 | 1.1 | 18.5 | 7.0 |
| 1 0 −4 | 3.2548 | 27.38 | 2 | 167.3 | 24.3 | 43.3 | 38.0 |
| −1 2 2 | 3.2545 | 27.38 | 2 | 97.6 | 8.3 | 22.7 | 10.4 |
| 1 1 −3 | 3.2399 | 27.51 | 2 | 198.1 | 33.8 | 32.4 | 21.2 |
| 1 −2 2 | 3.1989 | 27.87 | 2 | 114.3 | 10.9 | 33.0 | 21.3 |
| 0 2 1 | 3.1479 | 28.33 | 2 | 179.4 | 26.0 | 42.8 | 34.8 |
| 1 0 3 | 3.1399 | 28.40 | 2 | 340.3 | 93.1 | 68.6 | 89.0 |
| 2 0 −1 | 3.1171 | 28.61 | 2 | 214.6 | 36.4 | 53.2 | 52.7 |
| 2 −1 1 | 3.0780 | 28.99 | 2 | 86.0 | 5.7 | 26.4 | 12.7 |
| −1 1 4 | 3.0615 | 29.15 | 2 | 259.2 | 51.1 | 74.5 | 100.0 |
| 2 0 −2 | 3.0599 | 29.16 | 2 | 102.6 | 8.0 | 13.4 | 3.2 |
| −2 2 1 | 3.0204 | 29.55 | 2 | 367.9 | 100.0 | 71.7 | 90.3 |
| 2 0 0 | 3.0039 | 29.72 | 2 | 136.4 | 13.6 | 42.3 | 31.0 |
| 2 −2 0 | 2.9954 | 29.80 | 2 | 78.9 | 4.5 | 25.1 | 10.8 |
| −2 2 2 | 2.8919 | 30.90 | 2 | 159.3 | 17.0 | 36.8 | 21.9 |
| 2 −2 1 | 2.8276 | 31.62 | 2 | 90.2 | 5.2 | 30.2 | 14.1 |
| 1 1 −4 | 2.8107 | 31.81 | 2 | 279.1 | 49.1 | 63.3 | 61.3 |
| 1 −2 3 | 2.7949 | 32.00 | 2 | 189.5 | 22.4 | 51.5 | 40.1 |
| 2 0 1 | 2.7681 | 32.31 | 2 | 87.8 | 4.7 | 16.6 | 4.1 |
| −2 1 4 | 2.6713 | 33.52 | 2 | 77.7 | 3.4 | 24.1 | 8.1 |
| 1 0 −5 | 2.6675 | 33.57 | 2 | 90.3 | 4.6 | 17.1 | 4.0 |
| 0 0 5 | 2.6054 | 34.39 | 2 | 65.3 | 2.3 | 25.0 | 8.2 |
| 1 0 4 | 2.5856 | 34.66 | 2 | 162.3 | 13.8 | 36.3 | 17.2 |
| 0 1 −5 | 2.5451 | 35.24 | 2 | 51.1 | 1.3 | 19.9 | 5.0 |
| 1 1 3 | 2.5412 | 35.29 | 2 | 168.4 | 14.3 | 24.5 | 7.6 |
| 0 2 −4 | 2.5081 | 35.77 | 2 | 54.2 | 1.4 | 20.8 | 5.3 |
| 2 0 2 | 2.4847 | 36.12 | 2 | 67.1 | 2.2 | 22.7 | 6.2 |
| −1 2 4 | 2.4733 | 36.29 | 2 | 139.8 | 9.3 | 16.1 | 3.1 |
| 1 1 −5 | 2.4276 | 37.00 | 2 | 57.4 | 1.5 | 23.3 | 6.3 |
| −2 2 4 | 2.3916 | 37.58 | 2 | 88.4 | 3.4 | 25.4 | 7.3 |
| 1 2 −3 | 2.3907 | 37.59 | 2 | 243.6 | 26.0 | 56.0 | 35.2 |
| 2 1 0 | 2.3754 | 37.84 | 2 | 159.4 | 11.0 | 36.3 | 14.6 |
| 2 −3 0 | 2.3670 | 37.98 | 2 | 69.0 | 2.0 | 22.2 | 5.5 |
| 2 1 −3 | 2.3585 | 38.12 | 2 | 51.9 | 1.1 | 20.8 | 4.7 |
| 1 −3 2 | 2.3520 | 38.24 | 2 | 171.0 | 12.3 | 40.5 | 17.9 |
| −2 3 2 | 2.2782 | 39.52 | 2 | 176.4 | 12.2 | 41.8 | 18.0 |
| 0 3 −1 | 2.2534 | 39.98 | 2 | 73.5 | 2.1 | 27.9 | 7.8 |
| −3 2 1 | 2.2526 | 39.99 | 2 | 90.6 | 3.1 | 28.9 | 8.4 |
| 1 2 −4 | 2.2182 | 40.64 | 2 | 120.9 | 5.4 | 22.5 | 4.9 |
| 3 −1 0 | 2.2068 | 40.86 | 2 | 98.5 | 3.5 | 32.4 | 10.1 |
| 1 1 4 | 2.2031 | 40.93 | 2 | 185.2 | 12.4 | 46.7 | 21.0 |
| 1 2 2 | 2.1805 | 41.37 | 2 | 101.3 | 3.6 | 35.2 | 11.7 |
| −1 2 5 | 2.1533 | 41.92 | 2 | 157.9 | 8.6 | 38.4 | 13.6 |
| 1 1 −6 | 2.1102 | 42.82 | 2 | 104.9 | 3.6 | 31.8 | 9.0 |
| 2 −1 4 | 2.1025 | 42.98 | 2 | 54.9 | 1.0 | 24.1 | 5.1 |
| 3 −1 1 | 2.0902 | 43.25 | 2 | 80.7 | 2.1 | 32.3 | 9.1 |
| 2 1 2 | 2.0653 | 43.80 | 2 | 101.2 | 3.2 | 30.8 | 8.1 |
| 2 0 −6 | 2.0405 | 44.36 | 2 | 63.1 | 1.2 | 25.2 | 5.3 |
| 2 1 −5 | 2.0396 | 44.38 | 2 | 89.2 | 2.4 | 27.1 | 6.1 |
| −3 2 4 | 2.0345 | 44.50 | 2 | 121.1 | 4.4 | 29.5 | 7.2 |
| 0 1 6 | 1.9898 | 45.55 | 2 | 132.0 | 5.0 | 39.4 | 12.4 |
| 0 3 −4 | 1.9687 | 46.07 | 2 | 102.5 | 2.9 | 33.9 | 9.0 |
| 3 −2 2 | 1.9663 | 46.13 | 2 | 334.5 | 31.0 | 85.4 | 57.0 |
| 1 −1 6 | 1.9493 | 46.55 | 2 | 81.4 | 1.8 | 24.2 | 4.5 |
| 3 −1 2 | 1.9454 | 46.65 | 2 | 150.6 | 6.1 | 36.1 | 10.0 |
| −3 1 5 | 1.9449 | 46.66 | 2 | 284.5 | 21.9 | 67.5 | 34.9 |
| −1 3 4 | 1.9436 | 46.70 | 2 | 140.8 | 5.3 | 27.7 | 5.9 |
| 3 −3 1 | 1.9308 | 47.03 | 2 | 102.9 | 2.8 | 25.9 | 5.1 |
| −3 2 5 | 1.8898 | 48.11 | 2 | 98.8 | 2.5 | 44.1 | 14.1 |
| 1 0 6 | 1.8857 | 48.22 | 2 | 127.1 | 4.1 | 39.5 | 11.3 |
| 2 2 −3 | 1.8846 | 48.25 | 2 | 125.5 | 3.9 | 32.8 | 7.8 |
| 2 2 0 | 1.8631 | 48.84 | 2 | 307.8 | 23.1 | 80.1 | 45.5 |
| 0 1 −7 | 1.8578 | 48.99 | 2 | 324.3 | 25.4 | 83.9 | 49.7 |
| 2 −4 0 | 1.8570 | 49.02 | 2 | 154.8 | 5.8 | 50.2 | 17.8 |
| 3 0 −5 | 1.8468 | 49.30 | 2 | 138.4 | 4.6 | 36.9 | 9.5 |
| 1 3 0 | 1.8440 | 49.38 | 2 | 126.1 | 3.8 | 38.3 | 10.2 |
| 1 2 −6 | 1.8407 | 49.48 | 2 | 167.8 | 6.7 | 52.6 | 19.2 |
| 1 −4 1 | 1.8385 | 49.54 | 2 | 165.4 | 6.4 | 42.7 | 12.6 |
| 2 −2 5 | 1.8337 | 49.68 | 2 | 65.6 | 1.0 | 32.1 | 7.1 |
| 2 −4 1 | 1.8333 | 49.69 | 2 | 80.7 | 1.5 | 30.5 | 6.4 |
| 1 −3 5 | 1.8322 | 49.72 | 2 | 93.9 | 2.1 | 30.0 | 6.2 |
| −3 3 4 | 1.8297 | 49.79 | 2 | 122.4 | 3.5 | 39.7 | 10.8 |
| 1 3 −3 | 1.8284 | 49.83 | 2 | 107.4 | 2.7 | 32.8 | 7.4 |
| 0 3 −5 | 1.8198 | 50.08 | 2 | 59.2 | 0.8 | 28.0 | 5.3 |
| −2 3 5 | 1.8186 | 50.12 | 2 | 108.7 | 2.7 | 34.3 | 8.0 |
| 2 2 −4 | 1.8169 | 50.17 | 2 | 82.9 | 1.6 | 31.5 | 6.7 |
| −1 4 1 | 1.8067 | 50.47 | 2 | 106.9 | 2.6 | 34.0 | 7.8 |
| 1 2 4 | 1.8049 | 50.53 | 2 | 163.2 | 6.0 | 52.4 | 18.4 |
| 1 −4 2 | 1.8010 | 50.64 | 2 | 238.6 | 12.8 | 59.3 | 23.5 |
| −2 4 2 | 1.7953 | 50.82 | 2 | 160.7 | 5.7 | 55.8 | 20.7 |
| 3 0 2 | 1.7837 | 51.17 | 2 | 101.2 | 2.2 | 39.2 | 10.1 |
| 2 −4 2 | 1.7764 | 51.39 | 2 | 127.0 | 3.5 | 36.0 | 8.4 |
| −1 3 5 | 1.7679 | 51.66 | 2 | 200.8 | 8.6 | 44.1 | 12.6 |
| −3 2 6 | 1.7402 | 52.55 | 2 | 120.6 | 3.0 | 36.2 | 8.2 |
| 0 1 7 | 1.7350 | 52.72 | 2 | 214.8 | 9.4 | 77.7 | 37.8 |
| 2 2 −5 | 1.7249 | 53.05 | 2 | 107.7 | 2.3 | 38.6 | 9.2 |
| −4 2 2 | 1.7249 | 53.05 | 2 | 157.7 | 5.0 | 52.0 | 16.7 |
| 3 1 −4 | 1.7221 | 53.14 | 2 | 170.9 | 5.9 | 56.2 | 19.5 |
| −3 3 5 | 1.7146 | 53.39 | 2 | 188.8 | 7.1 | 68.7 | 28.9 |
| −4 2 3 | 1.7048 | 53.72 | 2 | 104.2 | 2.1 | 28.4 | 4.9 |
| −2 2 7 | 1.6998 | 53.90 | 2 | 90.8 | 1.6 | 31.1 | 5.8 |
| 2 1 −7 | 1.6948 | 54.07 | 2 | 159.0 | 4.9 | 61.6 | 22.8 |
| 2 −3 5 | 1.6921 | 54.16 | 2 | 151.8 | 4.4 | 35.6 | 7.6 |
| −4 1 2 | 1.6863 | 54.36 | 2 | 157.7 | 4.7 | 43.3 | 11.2 |
| 3 −4 1 | 1.6792 | 54.61 | 2 | 126.5 | 3.0 | 38.2 | 8.6 |
| 4 −2 0 | 1.6770 | 54.69 | 2 | 127.1 | 3.0 | 43.9 | 11.4 |
| 0 3 −6 | 1.6721 | 54.86 | 2 | 132.7 | 3.3 | 42.2 | 10.5 |
| 1 2 −7 | 1.6695 | 54.96 | 2 | 68.3 | 0.9 | 29.6 | 5.1 |
| 3 0 3 | 1.6565 | 55.42 | 2 | 149.3 | 4.1 | 44.2 | 11.3 |
| −4 3 2 | 1.6551 | 55.47 | 2 | 109.9 | 2.2 | 47.2 | 12.8 |
| 2 −1 6 | 1.6539 | 55.52 | 2 | 188.3 | 6.5 | 62.5 | 22.5 |
| 3 1 1 | 1.6497 | 55.67 | 2 | 92.2 | 1.5 | 33.0 | 6.3 |
| 0 4 1 | 1.6355 | 56.20 | 2 | 200.2 | 7.1 | 43.1 | 10.5 |
| −2 1 8 | 1.6223 | 56.69 | 2 | 256.8 | 11.4 | 56.9 | 18.0 |
| 3 −4 2 | 1.6203 | 56.77 | 2 | 120.5 | 2.5 | 49.6 | 13.6 |
| −1 3 6 | 1.6075 | 57.26 | 2 | 110.8 | 2.1 | 35.9 | 7.1 |
| 3 0 −7 | 1.5947 | 57.77 | 2 | 117.9 | 2.3 | 33.7 | 6.1 |
| −3 3 6 | 1.5944 | 57.78 | 2 | 84.6 | 1.2 | 30.0 | 4.9 |
| 0 4 2 | 1.5739 | 58.60 | 2 | 173.3 | 4.8 | 52.5 | 14.6 |
| 2 −3 6 | 1.5453 | 59.80 | 2 | 203.5 | 6.4 | 56.0 | 16.0 |
| 3 −4 3 | 1.5451 | 59.81 | 2 | 118.4 | 2.2 | 39.0 | 7.8 |
| 4 0 −1 | 1.5401 | 60.02 | 2 | 216.7 | 7.2 | 57.4 | 16.8 |
| 4 0 −4 | 1.5300 | 60.46 | 2 | 142.1 | 3.0 | 49.1 | 12.1 |
| −2 3 7 | 1.5173 | 61.02 | 2 | 126.5 | 2.4 | 40.1 | 8.0 |
| 1 −3 7 | 1.5164 | 61.06 | 2 | 94.2 | 1.3 | 34.8 | 6.0 |
| 2 −4 5 | 1.4981 | 61.89 | 2 | 172.1 | 4.2 | 49.7 | 12.0 |
| 1 3 4 | 1.4868 | 62.41 | 2 | 106.3 | 1.6 | 46.2 | 10.3 |
| 1 4 −2 | 1.4787 | 62.79 | 2 | 100.8 | 1.4 | 30.9 | 4.6 |
| −1 4 5 | 1.4606 | 63.66 | 2 | 99.1 | 1.3 | 45.3 | 9.6 |
| −2 5 2 | 1.4551 | 63.93 | 2 | 61.3 | 0.5 | 33.7 | 5.3 |
| −4 1 7 | 1.4227 | 65.56 | 2 | 90.0 | 1.0 | 33.8 | 5.1 |
| 2 0 7 | 1.4197 | 65.72 | 2 | 129.3 | 2.1 | 40.4 | 7.3 |
| 2 −3 7 | 1.4141 | 66.01 | 2 | 77.7 | 0.7 | 32.4 | 4.7 |
| 3 2 1 | 1.4094 | 66.26 | 2 | 80.2 | 0.8 | 32.8 | 4.7 |

### Limits

As a test, six supercells were drawn from the harmonic phonons' own distribution of displacements, with zero-point motion. This is the rms force that the harmonic constants miss in them, as a share of the whole, at the first of 100, 300 and 600 K where it passes 40%. A large share need not shift an element's mean frequency much.

| T (K) | All atoms of S212 | Li | Fe | Br | Sn |
| --- | --- | --- | --- | --- | --- |
| 300 | 38% | 60% | 30% | 37% | 22% |
| 600 | 53% | 79% | 38% | 52% | 35% |

Texture, absorption, anomalous scattering and diffuse scattering are left out. The neutron pattern is the nuclei's alone, with no magnetic lines. In S212 53% of the rms force at 600 K isn't harmonic, so its values at that temperature and above are rough. For Li in S212 60% of the rms force isn't harmonic at 300 K, so that element's motion is rough from there. No separate long-range electric term is added to the phonons, so the splitting of longitudinal from transverse optical modes is missing at Γ and rough near it. Fluorescence from Fe would raise the background at this wavelength (copper Kα₁).

Relaxed in the learned potential, S212 has the same structure as S327, with no atom over 0.01 Å from its counterpart. So the thermal motion and expansion here are that one structure's, and can't tell those polymorphs apart.



Further known sources of error: the form of the fit or interpolation.

## Local structure and the atoms' vibrations of polymorph S212

The phonons here are calculated in the learned interatomic potential that was used for the structure search.

Total scattering and X-ray absorption fine structure see distances between atoms, blurred by vibration. Neighbours tend to move together, so the blur is less than their separate motions would give. For two atoms joined by the unit vector d, the mean square relative displacement is σ² = d·U₁·d + d·U₂·d − 2⟨(d·u₁)(d·u₂)⟩, where U is an atom's own mean square displacement and the last term is summed over all the phonons with their phases.

### Polymorph S212

The phonons are the learned potential's, from a supercell of 231 atoms and a mesh of 12×12×6 wave vectors. Distances are those of its static structure, with no thermal expansion.

#### Near contacts

Each row is a set of contacts that symmetry makes equal, in the first shell of its two elements. Two elements are listed if their shortest distance is within 1.25 times the larger of their nearest-neighbour distances. A shell ends at the widest gap in their distances that begins within 1.35 times the shortest. σ² is in Å². The last column is the share of the two atoms' separate motion at 300 K that their moving together removes.

| Pair | Length (Å) | In the primitive cell | σ² at 20 K | σ² at 100 K | σ² at 200 K | σ² at 300 K | σ² at 450 K | σ² at 600 K | Correlation |
| --- | --- | --- | --- | --- | --- | --- | --- | --- | --- |
| Li–Br | 2.596 | 2 | 0.0101 | 0.0115 | 0.0159 | 0.0214 | 0.0304 | 0.0398 | 65% |
| Li–Br | 2.679 | 2 | 0.0108 | 0.0135 | 0.0198 | 0.0272 | 0.0392 | 0.0514 | 55% |
| Li–Br | 2.710 | 2 | 0.0127 | 0.0154 | 0.0230 | 0.0320 | 0.0463 | 0.0609 | 50% |
| Li–Br | 2.711 | 2 | 0.0142 | 0.0178 | 0.0275 | 0.0388 | 0.0564 | 0.0744 | 54% |
| Li–Br | 2.714 | 2 | 0.0129 | 0.0156 | 0.0234 | 0.0326 | 0.0472 | 0.0621 | 51% |
| Li–Br | 2.719 | 2 | 0.0134 | 0.0163 | 0.0246 | 0.0345 | 0.0500 | 0.0659 | 53% |
| Li–Br | 2.723 | 2 | 0.0132 | 0.0167 | 0.0255 | 0.0357 | 0.0519 | 0.0684 | 47% |
| Li–Br | 2.747 | 2 | 0.0133 | 0.0170 | 0.0260 | 0.0366 | 0.0531 | 0.0700 | 44% |
| Li–Br | 2.758 | 2 | 0.0142 | 0.0188 | 0.0297 | 0.0420 | 0.0613 | 0.0809 | 46% |
| Li–Br | 2.771 | 2 | 0.0149 | 0.0199 | 0.0316 | 0.0448 | 0.0655 | 0.0866 | 41% |
| Li–Br | 2.811 | 2 | 0.0186 | 0.0263 | 0.0440 | 0.0635 | 0.0935 | 0.1239 | 30% |
| Li–Br | 2.822 | 2 | 0.0190 | 0.0273 | 0.0459 | 0.0663 | 0.0978 | 0.1295 | 31% |
| Fe–Br | 2.323 | 2 | 0.0018 | 0.0019 | 0.0024 | 0.0031 | 0.0043 | 0.0056 | 92% |
| Fe–Br | 2.332 | 2 | 0.0018 | 0.0019 | 0.0024 | 0.0032 | 0.0044 | 0.0057 | 93% |
| Fe–Br | 2.367 | 2 | 0.0019 | 0.0021 | 0.0028 | 0.0037 | 0.0052 | 0.0068 | 92% |
| Fe–Br | 2.370 | 2 | 0.0020 | 0.0022 | 0.0029 | 0.0039 | 0.0055 | 0.0071 | 93% |
| Sn–Br | 2.591 | 2 | 0.0018 | 0.0021 | 0.0032 | 0.0044 | 0.0064 | 0.0085 | 89% |
| Sn–Br | 2.598 | 2 | 0.0018 | 0.0021 | 0.0032 | 0.0045 | 0.0065 | 0.0085 | 87% |
| Sn–Br | 2.606 | 2 | 0.0019 | 0.0022 | 0.0034 | 0.0047 | 0.0068 | 0.0090 | 87% |

Where a shell is narrow, a measurement sees its thermal σ² and the static variance of its lengths added together. By kind, and split at any gap of over 0.2 Å, these are:

| Pair | Contacts in the primitive cell | Mean length (Å) | Static variance (Å²) | Thermal σ² at 20 K (Å²) | At 300 K | Range of lengths (Å) | Range of σ² at 300 K |
| --- | --- | --- | --- | --- | --- | --- | --- |
| Li–Br | 24 | 2.730 | 0.0033 | 0.0139 | 0.0396 | 2.596 to 2.822 | 0.0214 to 0.0663 |
| Fe–Br | 8 | 2.348 | 0.0004 | 0.0019 | 0.0035 | 2.323 to 2.370 | 0.0031 to 0.0039 |
| Sn–Br | 6 | 2.598 | 0.0000 | 0.0018 | 0.0045 | 2.591 to 2.606 | 0.0044 to 0.0047 |

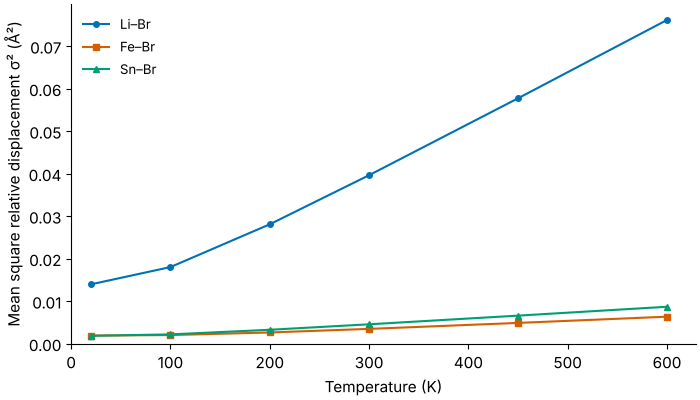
The mean σ² of each kind of near contact in S212. A stiff bond has a small value that rises slowly.

#### Pair distribution

Every pair within 13.5 Å adds a Gaussian of variance σ² at its distance. With ρᵢⱼ(r) the pairs of two elements per Å and per atom, each counted from both of its atoms, ρ the atoms per Å³ and w an element's weight, G(r) = Σ wᵢ·wⱼ·ρᵢⱼ(r)/(⟨w⟩²·r) − 4πr·ρ. Here ρ = 1/27.316. For X-rays w is taken as the atomic number, and for neutrons it is the natural element's scattering length in pymatgen's table. That length is negative for Li, whose pairs with the other elements give negative peaks. At 300 K, in 1/Å²:

| r (Å) | X-rays | neutrons |
| --- | --- | --- |
| 1.20 | −0.55 | −0.55 |
| 1.30 | −0.60 | −0.60 |
| 1.40 | −0.64 | −0.64 |
| 1.50 | −0.69 | −0.69 |
| 1.60 | −0.74 | −0.74 |
| 1.70 | −0.78 | −0.78 |
| 1.80 | −0.83 | −0.83 |
| 1.90 | −0.87 | −0.87 |
| 2.00 | −0.92 | −0.92 |
| 2.10 | −0.96 | −0.97 |
| 2.20 | −0.87 | −0.77 |
| 2.30 | 0.75 | 2.48 |
| 2.40 | 0.53 | 1.80 |
| 2.50 | 0.09 | −0.66 |
| 2.60 | 1.73 | 0.04 |
| 2.70 | −0.18 | −1.40 |
| 2.80 | −1.07 | −1.92 |
| 2.90 | −1.20 | −1.79 |
| 3.00 | −1.30 | −1.65 |
| 3.10 | −1.38 | −1.57 |
| 3.20 | −1.41 | −1.56 |
| 3.30 | −1.33 | −1.48 |
| 3.40 | −0.95 | −1.08 |
| 3.50 | 0.18 | 0.16 |
| 3.60 | 2.08 | 2.26 |
| 3.70 | 3.41 | 3.72 |
| 3.80 | 3.32 | 3.63 |
| 3.90 | 2.66 | 2.96 |
| 4.00 | 1.90 | 2.24 |
| 4.10 | 1.05 | 1.40 |
| 4.20 | 0.22 | 0.53 |
| 4.30 | −0.42 | −0.18 |
| 4.40 | −0.81 | −0.64 |
| 4.50 | −0.99 | −0.89 |
| 4.60 | −1.00 | −0.97 |
| 4.70 | −0.93 | −1.00 |
| 4.80 | −0.91 | −1.11 |
| 4.90 | −1.02 | −1.31 |
| 5.00 | −1.13 | −1.45 |
| 5.10 | −0.94 | −1.21 |
| 5.20 | −0.57 | −0.75 |
| 5.30 | −0.47 | −0.55 |
| 5.40 | −0.43 | −0.36 |
| 5.50 | −0.41 | −0.16 |
| 5.60 | −0.47 | −0.09 |
| 5.70 | −0.53 | −0.14 |
| 5.80 | −0.48 | −0.25 |
| 5.90 | −0.31 | −0.30 |
| 6.00 | −0.06 | −0.25 |
| 6.10 | 0.14 | −0.16 |
| 6.20 | 0.25 | −0.09 |
| 6.30 | 0.38 | 0.08 |
| 6.40 | 0.69 | 0.50 |
| 6.50 | 1.14 | 1.12 |
| 6.60 | 1.49 | 1.65 |
| 6.70 | 1.44 | 1.71 |
| 6.80 | 0.89 | 1.20 |
| 6.90 | 0.12 | 0.39 |
| 7.00 | −0.42 | −0.22 |
| 7.10 | −0.44 | −0.30 |
| 7.20 | −0.01 | 0.14 |
| 7.30 | 0.58 | 0.81 |
| 7.40 | 1.03 | 1.35 |
| 7.50 | 1.17 | 1.54 |
| 7.60 | 1.01 | 1.35 |
| 7.70 | 0.67 | 0.90 |
| 7.80 | 0.24 | 0.31 |
| 7.90 | −0.17 | −0.32 |
| 8.00 | −0.51 | −0.91 |

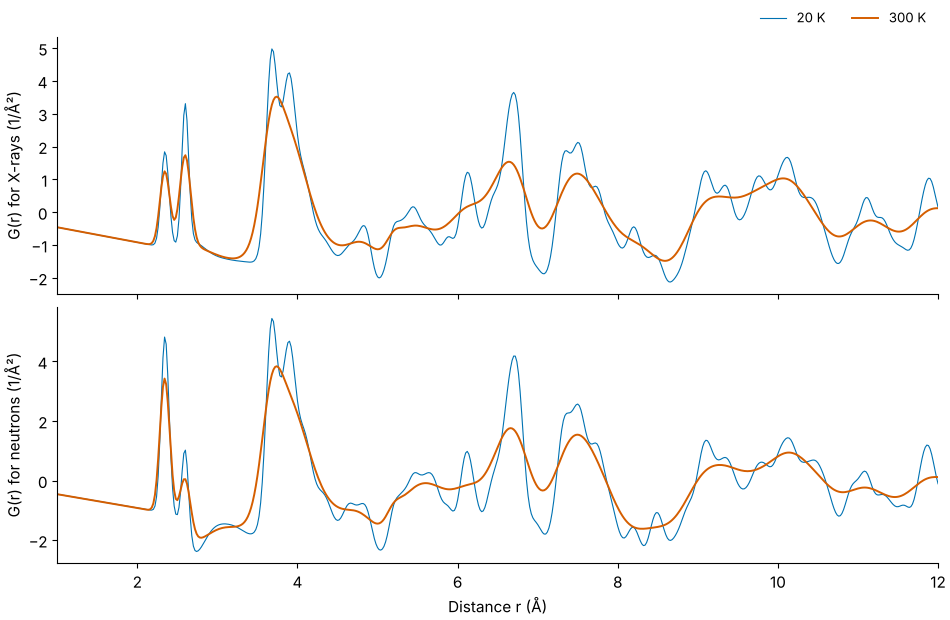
The reduced pair distribution function of S212 at 20 and 300 K, weighted for X-rays and for neutrons. The peaks' widths come from harmonic vibration alone, with no instrument's blur.

#### Kinetic energies and isotopes

An atom's kinetic energy K is half of its share of every mode's energy, and its mean force constant is its mass times its mean square angular frequency. K exceeds the classical 3kT/2 by an amount that, when hot, goes as the force constant over the mass, so among one element's sites the stiffest draws the heavy isotopes most. Modes too soft to count elsewhere are given their classical energy here. For a nominal isotope one unit heavier than the element's mean mass m, whether or not it has one, ln β = (K/kT − 3/2)/(m + 1), to first order in the mass. For the first site below at 300 K that is (42.413/25.852 − 1.5)/(6.94 + 1) = 17.71×10⁻³. Between two phases at equilibrium the difference of their 1000 ln β is the vibrational part of the fractionation, per thousand. In the heaviest elements the nucleus's size matters more.

| Element | Atoms | Nearest neighbour (Å) | K at 20 K (meV) | K at 300 K | K at 600 K | Force constant (N/m) | 1000 ln β at 300 K | At 600 K |
| --- | --- | --- | --- | --- | --- | --- | --- | --- |
| Li | 2 | 2.596 | 19.753 | 42.413 | 79.409 | 21 | 17.71 | 4.51 |
| Li | 2 | 2.710 | 20.502 | 42.500 | 79.448 | 21 | 18.13 | 4.61 |
| Fe | 2 | 2.323 | 20.211 | 43.076 | 79.759 | 197 | 2.93 | 0.75 |
| Br | 2 | 2.370 | 9.694 | 39.903 | 78.126 | 73 | 0.54 | 0.14 |
| Br | 2 | 2.332 | 9.539 | 39.970 | 78.162 | 77 | 0.57 | 0.14 |
| Br | 2 | 2.323 | 9.470 | 39.923 | 78.138 | 74 | 0.55 | 0.14 |
| Br | 2 | 2.598 | 10.312 | 39.889 | 78.116 | 71 | 0.53 | 0.13 |
| Br | 2 | 2.606 | 10.138 | 39.849 | 78.096 | 69 | 0.51 | 0.13 |
| Br | 2 | 2.591 | 10.132 | 39.861 | 78.102 | 69 | 0.52 | 0.13 |
| Br | 2 | 2.367 | 9.430 | 39.862 | 78.105 | 70 | 0.52 | 0.13 |
| Sn | 1 | 2.591 | 14.114 | 40.952 | 78.659 | 209 | 0.70 | 0.18 |

### Limits

As a test, six supercells were drawn from the harmonic phonons' own distribution of displacements, with zero-point motion. This is the rms force that the harmonic constants miss in them, as a share of the whole, at the first of 100, 300 and 600 K where it passes 40%. A large share need not shift an element's mean frequency much.

| T (K) | All atoms of S212 | Li | Fe | Br | Sn |
| --- | --- | --- | --- | --- | --- |
| 300 | 38% | 60% | 30% | 37% | 22% |
| 600 | 53% | 79% | 38% | 52% | 35% |

The motion is harmonic, so the peaks are symmetric. These values have no error bar of their own. The potential has no spins, so magnetic order, its heat capacity and its coupling to the lattice are left out. In S212 53% of the rms force at 600 K isn't harmonic, so its values at that temperature and above are rough. For Li in S212 60% of the rms force isn't harmonic at 300 K, so that element's motion is rough from there. No separate long-range electric term is added to the phonons, so the splitting of longitudinal from transverse optical modes is missing at Γ and rough near it.

Relaxed in the learned potential, S212 has the same structure as S327, with no atom over 0.01 Å from its counterpart. So these values are that one structure's, and can't tell those polymorphs apart.

## Optical properties of Li4Fe2SnBr14 in polymorph S212

It is one ordered structure, in space group P-1.

#### Set-up

The cell has 21 atoms, and these vectors in Å, which fix the axes x, y and z and all fractional coordinates: a₁ = (6.8018, -0.0152, -0.0107); a₂ = (-3.1935, 6.6712, 0.0155); a₃ = (-3.1235, -1.9485, 12.8840). The ground state is that of r²SCAN+rVV10 in VASP, at 600 eV on a 4×4×2 mesh, with 156 valence electrons. A Hubbard U − J of 2.2 eV on the d shell of Fe is added, as calculated in VASP for this composition, chosen within the range tried to match HSE06's moment, and the structure is kept as it was relaxed, without a U and with the relaxation's own spins. The spins are parallel, as in the relaxation, which need not be the lowest order.

```
       N       E                     dE             d eps       ncg     rms          rms(c)
DAV:   1     0.144258514854E+04    0.14426E+04   -0.76934E+04 16215   0.404E+03
DAV:   2    -0.934115295488E+02   -0.15360E+04   -0.14532E+04 15810   0.107E+03
DAV:   3    -0.317043257686E+03   -0.22363E+03   -0.22122E+03 16785   0.233E+02
DAV:   4    -0.325724116267E+03   -0.86809E+01   -0.86371E+01 13500   0.380E+01
DAV:   5    -0.326267351097E+03   -0.54323E+00   -0.54183E+00 15960   0.169E+01
DAV:   6    -0.326283375423E+03   -0.16024E-01   -0.15972E-01 11310   0.167E+00    0.408E+01
DAV:   7    -0.274641113702E+03    0.51642E+02   -0.94498E+01 15285   0.177E+02    0.156E+01
DAV:   8    -0.275468158478E+03   -0.82704E+00   -0.86999E+00 15825   0.287E+01    0.154E+01
DAV:   9    -0.275285583169E+03    0.18258E+00   -0.54569E-01 15705   0.826E+00    0.134E+01
DAV:  10    -0.274911228464E+03    0.37435E+00   -0.33538E+00 14700   0.285E+01    0.389E+00
DAV:  11    -0.274984754408E+03   -0.73526E-01   -0.31084E-01 13485   0.595E+00    0.237E+00
DAV:  12    -0.274986377099E+03   -0.16227E-02   -0.32335E-02 16035   0.263E+00    0.158E+00
DAV:  13    -0.274987917346E+03   -0.15402E-02   -0.56225E-03 14205   0.102E+00    0.733E-01
DAV:  14    -0.274985926932E+03    0.19904E-02   -0.13252E-02 15195   0.220E+00    0.321E-01
DAV:  15    -0.274986454730E+03   -0.52780E-03   -0.20086E-03 15105   0.621E-01    0.144E-01
DAV:  16    -0.274986556485E+03   -0.10176E-03   -0.30082E-04 15315   0.313E-01    0.691E-02
DAV:  17    -0.274986577583E+03   -0.21098E-04   -0.20021E-04 14685   0.214E-01    0.277E-02
DAV:  18    -0.274986593223E+03   -0.15640E-04   -0.64150E-05 13230   0.589E-02    0.124E-02
DAV:  19    -0.274986593324E+03   -0.10151E-06   -0.33940E-06  6420   0.259E-02
   1 F= -.27498659E+03 E0= -.27498659E+03  d E =-.167688E-13  mag=     9.9997
```

Its density was then held while many empty bands were found on other meshes. ε₂ is the sum of the squared dipoles of all the vertical transitions at each energy, integrated by tetrahedra, and ε₁ follows from it by the Kramers–Kronig relation. This treats electrons and holes as independent, so it has no excitons, no local fields and no transitions that need a phonon. These are the optical run's main settings.

```
ENCUT = 600
NBANDS = 255
ISMEAR = -5
SIGMA = 0.03
ISPIN = 2
LDAU = True
LDAUL = -1 2 -1 -1
LDAUU = 0.0 2.2 0.0 0.0
METAGGA = R2SCAN
LUSE_VDW = True
BPARAM = 11.95
CPARAM = 0.0093
ICHARG = 11
LOPTICS = True
OMEGAMAX = 120
NEDOS = 12001
CSHIFT = 1e-06
```

#### Convergence

On the 3×3×2 mesh VASP's real part begins with the static tensor:

```
  frequency dependent      REAL DIELECTRIC FUNCTION (independent particle, no local field effects) density-density
     E(ev)        X           Y           Z          XY          YZ          ZX
    0.000000    4.163557    3.911357    4.187790   -0.025868   -0.121527   -0.048723
```

On the 5×4×2 mesh VASP's real part begins with the static tensor:

```
  frequency dependent      REAL DIELECTRIC FUNCTION (independent particle, no local field effects) density-density
     E(ev)        X           Y           Z          XY          YZ          ZX
    0.000000    4.156447    3.911411    4.189408   -0.025058   -0.120128   -0.046909
```

| Mesh | Distinct points | Bands | Complete to (eV) | Least direct gap (eV) | ε₁(0) along x | Along y | Along z | Mean |
| --- | --- | --- | --- | --- | --- | --- | --- | --- |
| 3×3×2 | 10 | 270 | 26.81 | 2.132 | 4.164 | 3.911 | 4.188 | 4.088 |
| 5×4×2 | 22 | 300 | 29.46 | 2.132 | 4.156 | 3.911 | 4.189 | 4.086 |

A run is complete up to its top band's lowest level, measured from the valence top. VASP rounds the number of bands up to suit its processors, so two meshes can have unlike numbers. The finer mesh is the one used from here on. As a check, the static limit was also summed directly from the dipoles at the mesh's points, as ε = 1 + (8π e²/V) Σ w r²/ΔE, where r² is the squared dipole as a mean over x, y and z, with e² = 14.400 eV Å, V = 583.92 Å³ and w each point's weight with its spins. That gives 4.086, against 4.086 from VASP. Up to 24 eV, where both runs are complete, this sum is 4.057 on the coarser mesh and 4.053 on the finer. The table shows how this sum and the oscillator strengths build up with the transitions' energy.

| Up to (eV) | ε₁(0) so far | Electrons' worth of strength |
| --- | --- | --- |
| 3 | 1.361 | 1.12 |
| 4 | 1.672 | 2.66 |
| 5 | 1.823 | 3.94 |
| 6 | 2.011 | 6.52 |
| 7 | 2.219 | 10.35 |
| 8 | 2.507 | 17.16 |
| 9 | 2.799 | 26.14 |
| 10 | 3.143 | 39.34 |
| 12 | 3.623 | 63.28 |
| 14 | 3.823 | 77.28 |
| 16 | 3.917 | 86.12 |
| 18 | 3.978 | 93.47 |
| 20 | 4.015 | 99.15 |
| 22 | 4.038 | 103.47 |
| 24 | 4.053 | 106.81 |
| 26 | 4.063 | 109.29 |
| 28 | 4.070 | 111.47 |
| 30 | 4.074 | 113.10 |
| all | 4.086 | 124.81 |

A complete set of bands would give about the cell's 156 electrons, so 31 are missing, all in transitions above 29.46 eV. One electron's strength at the energy ΔE adds (4π e² ħ²/mV)/ΔE² = 2.36 eV²/ΔE² to the static permittivity. So the permittivity here is too low, by at most 31 × 2.36/29.46² = 0.08, and by less as far as those transitions lie higher.

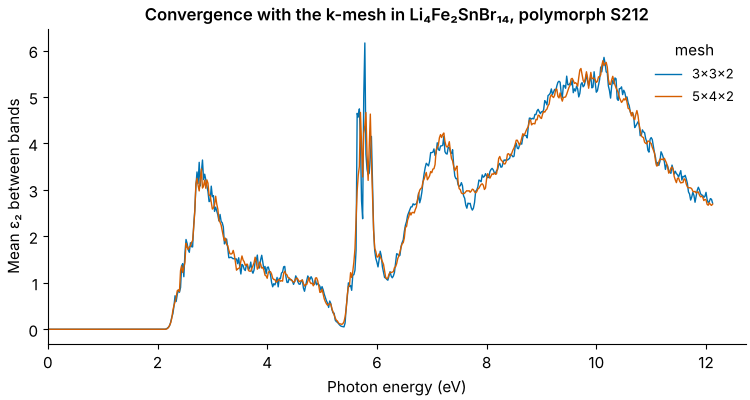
The mean ε₂ of transitions between bands on each k-mesh, as calculated, with no shift and no further smoothing.

#### The gap

The band edges were sought on the finer mesh and in a further run at the held density, at Γ and at the points where the band edges lay without a U. These are VASP's levels in eV round the gap, where the edges and the least direct gap lie.

```
 spin component 1
 k-point     1 :       0.0000    0.0000    0.5000
  band No.  band energies     occupation
     82      -0.4933      1.00000
     83      -0.3250      1.00000
     84       1.8887      0.00000
     85       5.2079      0.00000
 spin component 2
 k-point     1 :       0.0000    0.0000    0.5000
  band No.  band energies     occupation
     72      -0.7418      1.00000
     73      -0.4428      1.00000
     74       1.6896      0.00000
     75       1.7880      0.00000
```

So r²SCAN+rVV10+U has the valence top at (0, 0, 0.5), spin 1 and the conduction bottom at (0, 0, 0.5), spin 2, and its gap is 1.6896 − (-0.3250) = 2.015 eV. The least direct gap is 2.132 eV, at (0, 0, 0.5), spin 2.

A semilocal functional tends to make gaps too narrow, so the levels were calculated again in the hybrid HSE06, with no U. A gap needs fewer k-points than a spectrum does. It was run at 500 eV on a 3×2×1 mesh, with the points where the band edges lay without a U added at no weight where the mesh lacks them. r²SCAN+U was run first with the same settings and no rVV10, to give the starting orbitals and a gap to compare with.

```
 spin component 1
 k-point     1 :       0.0000    0.0000    0.0000
  band No.  band energies     occupation
     82      -0.4834      1.00000
     83      -0.3235      1.00000
     84       1.8668      0.00000
     85       5.2304      0.00000
 k-point     2 :       0.3333    0.0000    0.0000
  band No.  band energies     occupation
     82      -0.5733      1.00000
     83      -0.4415      1.00000
     84       1.9026      0.00000
     85       5.5747      0.00000
 k-point     3 :       0.0000    0.5000    0.0000
  band No.  band energies     occupation
     82      -0.5840      1.00000
     83      -0.4185      1.00000
     84       2.0193      0.00000
     85       5.4526      0.00000
 k-point     4 :       0.3333    0.5000    0.0000
  band No.  band energies     occupation
     82      -0.6845      1.00000
     83      -0.5796      1.00000
     84       1.9552      0.00000
     85       5.5832      0.00000
 k-point     5 :       0.0000    0.0000    0.5000
  band No.  band energies     occupation
     82      -0.4840      1.00000
     83      -0.3155      1.00000
     84       1.8966      0.00000
     85       5.2792      0.00000
 spin component 2
 k-point     1 :       0.0000    0.0000    0.0000
  band No.  band energies     occupation
     72      -0.6804      1.00000
     73      -0.4423      1.00000
     74       1.7354      0.00000
     75       1.7613      0.00000
 k-point     2 :       0.3333    0.0000    0.0000
  band No.  band energies     occupation
     72      -0.8413      1.00000
     73      -0.5118      1.00000
     74       1.7266      0.00000
     75       1.7898      0.00000
 k-point     3 :       0.0000    0.5000    0.0000
  band No.  band energies     occupation
     72      -0.7454      1.00000
     73      -0.6637      1.00000
     74       1.7793      0.00000
     75       1.7936      0.00000
 k-point     4 :       0.3333    0.5000    0.0000
  band No.  band energies     occupation
     72      -0.7504      1.00000
     73      -0.5913      1.00000
     74       1.7619      0.00000
     75       1.8186      0.00000
 k-point     5 :       0.0000    0.0000    0.5000
  band No.  band energies     occupation
     72      -0.7319      1.00000
     73      -0.4316      1.00000
     74       1.7086      0.00000
     75       1.8010      0.00000
```

Its gap is 1.7086 − (-0.3155) = 2.024 eV, and its least direct gap among these few points 2.140 eV. The hybrid then took these settings and cycles.

```
ENCUT = 500
NBANDS = 96
ISPIN = 2
GGA = PE
LHFCALC = True
HFSCREEN = 0.20787
PRECFOCK = Fast
```

```
       N       E                     dE             d eps       ncg     rms          rms(c)
DAV:   1    -0.985808688386E+02   -0.98581E+02   -0.25200E+00  2832   0.159E+01    0.150E+00
DAV:   2    -0.986023067080E+02   -0.21438E-01   -0.18941E-01  3804   0.478E+00    0.115E+00
DAV:   3    -0.986006748364E+02    0.16319E-02   -0.96459E-03  3288   0.153E+00    0.817E-01
DAV:   4    -0.985989894352E+02    0.16854E-02   -0.46163E-03  2796   0.654E-01    0.578E-01
DAV:   5    -0.985987816351E+02    0.20780E-03   -0.23253E-03  2184   0.461E-01    0.430E-01
DAV:   6    -0.985989035747E+02   -0.12194E-03   -0.93435E-04  1488   0.373E-01    0.322E-01
DAV:   7    -0.985989973642E+02   -0.93790E-04   -0.69822E-04  1392   0.363E-01
   1 F= -.98598997E+02 E0= -.98598997E+02  d E =-.144115E-17  mag=    10.0000
```

These are its levels at every point that was run.

```
 spin component 1
 k-point     1 :       0.0000    0.0000    0.0000
  band No.  band energies     occupation
     82      -0.9587      1.00000
     83      -0.8057      1.00000
     84       2.1094      0.00000
     85       5.3459      0.00000
 k-point     2 :       0.3333    0.0000    0.0000
  band No.  band energies     occupation
     82      -1.0586      1.00000
     83      -0.9323      1.00000
     84       2.1576      0.00000
     85       5.7388      0.00000
 k-point     3 :       0.0000    0.5000    0.0000
  band No.  band energies     occupation
     82      -1.0632      1.00000
     83      -0.9038      1.00000
     84       2.2850      0.00000
     85       5.5814      0.00000
 k-point     4 :       0.3333    0.5000    0.0000
  band No.  band energies     occupation
     82      -1.1788      1.00000
     83      -1.0685      1.00000
     84       2.2154      0.00000
     85       5.7592      0.00000
 k-point     5 :       0.0000    0.0000    0.5000
  band No.  band energies     occupation
     82      -0.9591      1.00000
     83      -0.7971      1.00000
     84       2.1394      0.00000
     85       5.4164      0.00000
 spin component 2
 k-point     1 :       0.0000    0.0000    0.0000
  band No.  band energies     occupation
     72      -1.1009      1.00000
     73      -0.8676      1.00000
     74       1.9985      0.00000
     75       2.0220      0.00000
 k-point     2 :       0.3333    0.0000    0.0000
  band No.  band energies     occupation
     72      -1.2862      1.00000
     73      -0.9379      1.00000
     74       1.9951      0.00000
     75       2.0799      0.00000
 k-point     3 :       0.0000    0.5000    0.0000
  band No.  band energies     occupation
     72      -1.1737      1.00000
     73      -1.1030      1.00000
     74       2.0730      0.00000
     75       2.0895      0.00000
 k-point     4 :       0.3333    0.5000    0.0000
  band No.  band energies     occupation
     72      -1.1784      1.00000
     73      -1.0153      1.00000
     74       2.0307      0.00000
     75       2.1073      0.00000
 k-point     5 :       0.0000    0.0000    0.5000
  band No.  band energies     occupation
     72      -1.1536      1.00000
     73      -0.8546      1.00000
     74       1.9711      0.00000
     75       2.0555      0.00000
```

The valence top lies at (0, 0, 0.5) in spin 1 and the conduction bottom at (0, 0, 0.5) in spin 2, so the gap is 1.9711 − (-0.7971) = 2.768 eV. Among these points the least direct gap is 2.826 eV, at (0, 0, 0.5). At the same settings the hybrid thus changes the gap by +0.744 eV. Those settings, with no rVV10, a lower cutoff and fewer points, take the gap from r²SCAN+rVV10+U's 2.015 to 2.024 eV, which no error bar here covers. Against the gap of the spectrum's own bands, HSE06's lies 2.7682 − 2.0146 = 0.7536 eV higher. Moving all their empty levels up by that puts their least direct gap at 2.132 + 0.754 = 2.89 eV.

These are the gaps within each spin, from the levels of those two runs.

| Spin | r²SCAN+U (eV) | HSE06 (eV) | Change |
| --- | --- | --- | --- |
| 1 | 2.182 | 2.906 | +0.724 |
| 2 | 2.140 | 2.825 | +0.685 |

For an error bar both were run again on a 2×2×1 mesh. First r²SCAN+U, then HSE06:

```
 spin component 1
 k-point     5 :       0.0000    0.0000    0.5000
  band No.  band energies     occupation
     82      -0.4874      1.00000
     83      -0.3188      1.00000
     84       1.9012      0.00000
     85       5.2793      0.00000
 spin component 2
 k-point     5 :       0.0000    0.0000    0.5000
  band No.  band energies     occupation
     72      -0.7347      1.00000
     73      -0.4345      1.00000
     74       1.7083      0.00000
     75       1.8010      0.00000
```

```
 spin component 1
 k-point     5 :       0.0000    0.0000    0.5000
  band No.  band energies     occupation
     82      -0.9582      1.00000
     83      -0.7960      1.00000
     84       2.1393      0.00000
     85       5.4182      0.00000
 spin component 2
 k-point     5 :       0.0000    0.0000    0.5000
  band No.  band energies     occupation
     72      -1.1520      1.00000
     73      -0.8525      1.00000
     74       1.9734      0.00000
     75       2.0568      0.00000
```

Here the gaps are 1.7083 − (-0.3188) = 2.027 eV and 1.9734 − (-0.7960) = 2.769 eV, so the hybrid's change is +0.742 eV. HSE06's gaps on the two meshes differ by |2.7682 − 2.7694| = 0.0012 eV.

Heavy atoms' orbitals make up part of the band edges, so r²SCAN+U was also run with spinors and spin–orbit coupling, self-consistently on a 2×2×1 mesh with the points where the band edges lay without a U added, and with the spins along z. Without the coupling it gave edges that are already printed above. These are the edges with it, where each level holds one electron.

```
 k-point     5 :       0.0000    0.0000    0.5000
  band No.  band energies     occupation
    153      -0.5479      1.00000
    154      -0.5186      1.00000
    155      -0.4071      1.00000
    156      -0.2193      1.00000
    157       1.7095      0.00000
    158       1.8044      0.00000
    159       1.8118      0.00000
    160       1.8614      0.00000
```

The gap goes from 1.7083 − (-0.3188) = 2.027 eV to 1.7095 − (-0.2193) = 1.929 eV, a change of -0.098 eV. Added to HSE06's gap, that gives 2.67 eV. The spectrum below leaves the coupling out.

#### Which transitions are allowed

A transition's oscillator strength along an axis is f = ΔE |r|² / (ħ²/2m), with r the dipole between its two states, read from VASP's file WAVEDER. It is added up over degenerate levels, for one spin. ħ²/2m is 3.810 eV Å². Here and below, physical constants are CODATA's. V1 is the highest filled band and C1 the lowest empty one. Here a transition counts as allowed if f reaches 0.05 along some axis, as forbidden if it stays under 0.001, and as weak in between. These are the lowest at the points of the further run, among those from at most the 11 highest filled bands to at most the 7 lowest empty ones, with r²SCAN+rVV10+U's own energies.

At (0, 0, 0.5):

| ΔE (eV) | Spin | From | To | r² along x, y, z (Å²) | f along x | f along y | f along z | Kind |
| --- | --- | --- | --- | --- | --- | --- | --- | --- |
| 2.132 | 2 | V1 (Br p 94%) | C1 (Fe d 80% and Br p 13%) | 0.0000, 0.0000, 0.0000 | 0.0000 | 0.0000 | 0.0000 | forbidden |
| 2.214 | 1 | V1 (Br p 93%) | C1 (Br p 63% and Sn s 31%) | 0.0000, 0.0000, 0.0000 | 0.0000 | 0.0000 | 0.0000 | forbidden |
| 2.231 | 2 | V1 (Br p 94%) | C2 (Fe d 60%, Br p 25% and Sn s 10%) | 0.0000, 0.0000, 0.0000 | 0.0000 | 0.0000 | 0.0000 | forbidden |
| 2.245 | 2 | V1 (Br p 94%) | C3 (Fe d 82% and Br p 15%) | 0.0018, 0.0633, 0.0120 | 0.0010 | 0.0373 | 0.0071 | weak |
| 2.275 | 2 | V1 (Br p 94%) | C4 (Fe d 87% and Br p 11%) | 0.0208, 0.0010, 0.0028 | 0.0124 | 0.0006 | 0.0017 | weak |
| 2.278 | 2 | V1 (Br p 94%) | C5 (Fe d 89%) | 0.0000, 0.0000, 0.0000 | 0.0000 | 0.0000 | 0.0000 | forbidden |
| 2.335 | 2 | V1 (Br p 94%) | C6 (Fe d 83% and Br p 15%) | 0.2116, 0.0003, 0.0965 | 0.1296 | 0.0002 | 0.0591 | allowed |
| 2.382 | 1 | V2 (Br p 90%) | C1 (Br p 63% and Sn s 31%) | 0.0000, 0.0000, 0.0000 | 0.0000 | 0.0000 | 0.0000 | forbidden |
| 2.401 | 2 | V1 (Br p 94%) | C7 (Fe d 84% and Br p 15%) | 0.0727, 0.0136, 0.1282 | 0.0458 | 0.0086 | 0.0808 | allowed |
| 2.431 | 2 | V2 (Br p 98%) | C1 (Fe d 80% and Br p 13%) | 0.1234, 0.2780, 0.1276 | 0.0788 | 0.1774 | 0.0814 | allowed |
| 2.483 | 1 | V3 (Br p 86% and Fe d 11%) | C1 (Br p 63% and Sn s 31%) | 0.0206, 0.1729, 0.0000 | 0.0135 | 0.1127 | 0.0000 | allowed |
| 2.487 | 2 | V3 (Br p 97%) | C1 (Fe d 80% and Br p 13%) | 0.0020, 0.1025, 0.0210 | 0.0013 | 0.0669 | 0.0137 | allowed |

At Γ:

| ΔE (eV) | Spin | From | To | r² along x, y, z (Å²) | f along x | f along y | f along z | Kind |
| --- | --- | --- | --- | --- | --- | --- | --- | --- |
| 2.168 | 2 | V1 (Br p 94%) | C1 (Fe d 93%) | 0.0000, 0.0000, 0.0000 | 0.0000 | 0.0000 | 0.0000 | forbidden |
| 2.190 | 1 | V1 (Br p 93%) | C1 (Br p 62% and Sn s 31%) | 0.2473, 0.0649, 0.0013 | 0.1421 | 0.0373 | 0.0007 | allowed |
| 2.203 | 2 | V1 (Br p 94%) | C2 (Fe d 55%, Br p 29% and Sn s 12%) | 0.0176, 0.0011, 0.0002 | 0.0102 | 0.0006 | 0.0001 | weak |
| 2.243 | 2 | V1 (Br p 94%) | C3 (Fe d 82% and Br p 15%) | 0.0001, 0.0804, 0.0054 | 0.0001 | 0.0473 | 0.0032 | weak |
| 2.295 | 2 | V1 (Br p 94%) | C4 (Fe d 88% and Br p 10%) | 0.0000, 0.0000, 0.0000 | 0.0000 | 0.0000 | 0.0000 | forbidden |
| 2.334 | 2 | V1 (Br p 94%) | C5 (Fe d 82% and Br p 16%) | 0.2142, 0.0000, 0.0247 | 0.1312 | 0.0000 | 0.0152 | allowed |
| 2.349 | 1 | V2 (Br p 90%) | C1 (Br p 62% and Sn s 31%) | 0.1399, 0.1470, 0.0018 | 0.0863 | 0.0907 | 0.0011 | allowed |
| 2.380 | 2 | V1 (Br p 94%) | C6 (Fe d 78% and Br p 20%) | 0.0000, 0.0000, 0.0000 | 0.0000 | 0.0000 | 0.0000 | forbidden |
| 2.389 | 1 | V3 (Br p 91%) | C1 (Br p 62% and Sn s 31%) | 0.0001, 0.0163, 1.0570 | 0.0001 | 0.0102 | 0.6627 | allowed |
| 2.394 | 2 | V1 (Br p 94%) | C7 (Fe d 56% and Br p 31%) | 0.0000, 0.0036, 0.0013 | 0.0000 | 0.0022 | 0.0008 | weak |
| 2.403 | 2 | V2 (Br p 96%) | C1 (Fe d 93%) | 0.0756, 0.0823, 0.1896 | 0.0477 | 0.0519 | 0.1196 | allowed |
| 2.417 | 1 | V4 (Br p 88%) | C1 (Br p 62% and Sn s 31%) | 0.0000, 0.0000, 0.0000 | 0.0000 | 0.0000 | 0.0000 | forbidden |

The lowest transition, at (0, 0, 0.5), goes from Br p 94% to Fe d 80% and Br p 13%. It is forbidden. The lowest allowed one at the points listed lies 0.058 eV higher, at Γ.

#### The spectrum

These are rows of VASP's imaginary part, every 0.1 eV and then every 0.5, on the 5×4×2 mesh, from just under the gap, before any shift.

```
  frequency dependent IMAGINARY DIELECTRIC FUNCTION (independent particle, no local field effects) density-density
     E(ev)      X         Y         Z        XY        YZ        ZX
    1.900000    0.000000    0.000000    0.000000    0.000000    0.000000    0.000000
    2.000000    0.000000    0.000000    0.000000    0.000000    0.000000    0.000000
    2.100000    0.000000    0.000000    0.000000    0.000000    0.000000    0.000000
    2.200000    0.036170    0.057844    0.016344   -0.026178   -0.016722   -0.005197
    2.300000    0.997098    0.301797    0.250626   -0.177672    0.051320   -0.279460
    2.400000    1.003643    0.449550    0.870456   -0.111732    0.180849   -0.456874
    2.500000    1.131304    0.756776    2.311799   -0.018282   -0.225961   -0.304845
    2.600000    1.347540    1.639128    2.275830    0.055862   -0.276925    0.022620
    2.700000    3.222384    2.279596    4.086707   -0.156192   -0.356118    0.233422
    2.800000    3.529136    2.824926    4.331819   -0.435260   -0.580978   -0.747825
    2.900000    3.249750    3.150142    3.460729   -0.456669   -0.609572    0.284665
    3.000000    2.586762    2.332838    2.777027   -0.024640   -0.308672   -0.105043
    3.100000    2.964440    2.069156    2.825962   -0.138324   -0.393596   -0.173785
    3.200000    2.251896    1.630159    2.056776    0.017992   -0.293660   -0.042503
    3.300000    1.964571    1.351604    1.760329    0.016228   -0.118828   -0.073605
    3.400000    1.825645    1.253820    1.718131    0.041104   -0.247097   -0.129738
    3.500000    1.351878    1.065749    1.605131    0.018101   -0.250640    0.133413
    3.600000    1.668130    0.853745    1.570112    0.045702   -0.260785   -0.018644
    3.700000    1.444030    0.924626    1.367718   -0.140154   -0.263747    0.015226
    3.800000    1.913374    1.070588    1.609022    0.246987   -0.376496   -0.249212
    3.900000    1.787518    0.894601    1.185777    0.285315   -0.208773   -0.027880
    4.000000    1.124455    0.917388    1.207438    0.075813   -0.168277   -0.115927
    4.100000    1.288501    0.966867    1.009237   -0.114265   -0.140469    0.022500
    4.200000    1.194043    0.857828    1.150229   -0.137057   -0.107506   -0.033265
    4.300000    1.226207    1.074372    1.309663    0.124221   -0.032003    0.019015
    4.400000    1.012485    1.198425    1.127846   -0.025910   -0.131917    0.056686
    4.500000    0.987408    1.134205    0.959431   -0.212222   -0.074113   -0.026514
    4.600000    0.898086    1.252447    0.981604   -0.077772   -0.264632    0.068116
    4.700000    0.875659    0.947164    1.085703    0.018780   -0.052836    0.052419
    4.800000    1.013964    0.964423    0.950396    0.060734   -0.114389    0.016752
    4.900000    1.155963    1.064845    1.166189    0.158584   -0.120048    0.268275
    5.000000    0.942734    0.837229    0.874164    0.184401   -0.101692    0.128815
    5.100000    0.600432    0.469725    0.453683    0.059776   -0.071240    0.059813
    5.200000    0.568112    0.275674    0.298557    0.031558   -0.092104    0.043917
    5.300000    0.118885    0.127406    0.154534   -0.020633   -0.086832    0.012518
    5.400000    0.204315    0.143370    0.127955   -0.111860   -0.054620   -0.017340
    5.500000    0.953540    0.514224    1.232979   -0.401888   -0.086505   -0.041100
    5.600000    2.378258    1.473929    1.317471   -0.632247    0.146955   -0.161763
    5.700000    3.701295    6.481797    4.622489    1.012679   -1.272463   -0.042490
    5.800000    4.441942    4.749256    5.130052    0.415058    0.354619    0.081205
    5.900000    4.326730    3.661688    2.980176    0.057509   -0.636847   -0.530299
    6.000000    1.765096    1.426246    1.539228    0.003961    0.109179   -0.006599
    6.100000    1.574597    1.112857    1.696647    0.120668    0.289597    0.324163
    6.200000    0.956549    0.950917    1.385611   -0.014808    0.221057    0.009306
    6.300000    1.160431    0.835272    1.689921   -0.140797   -0.109118   -0.034428
    6.400000    1.710076    1.138917    1.871359   -0.129372   -0.260344    0.082315
    6.500000    2.066730    1.564503    2.228704   -0.101908   -0.258790   -0.024366
    6.600000    2.848906    2.351099    2.462634   -0.278080   -0.123289    0.003079
    6.700000    2.609539    2.460395    2.681802   -0.158767    0.135733    0.036922
    6.800000    3.042461    2.945200    3.127617   -0.171096    0.398539    0.063234
    6.900000    3.678752    3.490063    3.255456    0.346213    0.212546   -0.292565
    7.000000    3.875376    3.137274    3.048045    0.047490    0.156912   -0.255626
    7.100000    4.720537    3.266223    3.467061   -0.035958   -0.053281   -0.165132
    7.200000    4.795798    3.591797    4.152022   -0.055207   -0.236338   -0.043167
    7.300000    3.899639    3.632693    4.219445   -0.078295   -0.608449    0.239375
    7.400000    3.308601    3.406208    3.757417   -0.029787   -0.284515   -0.067598
    7.500000    2.971560    2.784506    3.305283    0.221564   -0.272239   -0.237337
    7.600000    2.803565    2.932381    3.036855    0.140833   -0.129893   -0.197738
    7.700000    2.899868    2.860470    3.069420    0.011870   -0.128715   -0.150479
    7.800000    2.903605    2.785935    3.150319   -0.000495   -0.100831   -0.146140
    7.900000    2.955946    3.066985    3.374241   -0.166441   -0.067210   -0.097322
    8.000000    3.110486    3.233301    3.443988   -0.050003   -0.253273   -0.106562
    8.100000    3.237527    3.249416    3.564582   -0.024036   -0.236615   -0.115501
    8.200000    3.255041    3.622473    3.570516   -0.140625   -0.103627   -0.063772
    8.300000    3.417406    3.852223    3.519595   -0.163469    0.041799    0.015729
    8.400000    3.592539    3.854924    3.850776   -0.062264    0.142716    0.130216
    8.500000    3.850522    4.101754    3.766577   -0.024971    0.144755   -0.093537
    8.600000    3.700119    4.173246    3.973227    0.094414    0.189573    0.251970
    8.700000    4.106482    4.437326    4.118189    0.056630    0.350014    0.034399
    8.800000    4.317352    4.626580    4.639705    0.171944    0.252031   -0.162894
    8.900000    4.615436    4.725544    4.336289    0.114209    0.151745    0.077213
    9.000000    4.629257    4.479318    4.541169    0.022795    0.053149    0.206872
    9.100000    4.600049    5.033611    4.518826    0.041784    0.171434    0.171594
    9.200000    5.058681    5.141472    4.800033    0.236186    0.171316   -0.032879
    9.300000    5.365372    5.115249    4.477231    0.135848   -0.002661    0.181194
    9.400000    5.102573    5.064557    4.735108    0.328766    0.131601    0.202121
    9.500000    5.574861    5.040695    5.063669    0.067720    0.099666   -0.000310
    9.600000    5.405186    5.430077    5.064032    0.002737   -0.259714   -0.002939
    9.700000    5.565672    5.383036    5.849991   -0.114914   -0.075123   -0.100736
    9.800000    5.260198    5.567930    5.272883    0.017029   -0.523544    0.050945
    9.900000    5.561464    5.506717    5.513535    0.014466   -0.123513   -0.051115
   10.000000    5.415187    5.305181    5.249195    0.122623    0.154973    0.141260
   10.100000    5.847942    5.582326    5.690449   -0.128362    0.229899   -0.255692
   10.200000    5.815516    5.242157    5.946765   -0.025209   -0.153296    0.308569
   10.300000    5.550794    5.522807    5.174855    0.306695    0.071005   -0.164460
   10.400000    5.067859    5.243899    5.026440    0.190921    0.074526    0.036487
   10.500000    4.758933    5.335192    4.888355    0.119331    0.005449   -0.076594
   10.600000    4.526938    4.911979    4.801958    0.266450    0.017226   -0.180504
   10.700000    4.122016    4.699434    4.666999    0.234664   -0.128458   -0.070783
   10.800000    4.086491    4.546991    4.307184    0.004719   -0.019242   -0.004820
   10.900000    3.755910    4.421277    3.838004    0.000734   -0.212823    0.105236
   11.000000    3.756882    4.148862    4.133756    0.091581    0.085116    0.108900
   11.100000    3.231734    3.720696    3.589149   -0.035272   -0.065650   -0.099690
   11.200000    3.381898    3.951464    3.758423   -0.054428   -0.149839    0.030321
   11.300000    3.317692    3.704852    3.461324   -0.065724   -0.032988   -0.133900
   11.400000    3.392894    3.474194    3.457441   -0.071697   -0.069485   -0.113997
   11.500000    3.264712    3.323194    3.181243    0.041243    0.047360   -0.053627
   11.600000    3.280526    3.124226    3.329354    0.044754    0.119225   -0.120603
   11.700000    2.916131    3.227108    3.039403   -0.042970    0.001051   -0.057732
   11.800000    2.959583    2.930158    3.035245    0.046135    0.105232    0.014843
   11.900000    2.881858    2.763872    2.897457    0.028098    0.065963    0.167358
   12.000000    2.716862    2.749893    2.917594    0.103326    0.029089    0.176355
   12.100000    2.735090    2.533029    2.706716    0.028585   -0.045764    0.002519
   12.500000    2.701408    2.311095    2.480467   -0.085813   -0.105947    0.091014
   13.000000    1.922941    1.943952    1.849357   -0.070887    0.028874    0.017717
   13.500000    1.580549    1.584137    1.609835   -0.057109    0.086973   -0.016081
   14.000000    1.322740    1.397844    1.319238    0.026969    0.013893   -0.020632
   14.500000    1.175247    1.210242    1.193242    0.049475    0.015084   -0.033386
   15.000000    1.047623    1.100111    1.014899    0.017247    0.047464   -0.016792
   15.500000    0.912382    1.021078    0.981680    0.014106   -0.010911   -0.003033
   16.000000    0.951781    1.074427    0.993199   -0.030255    0.024554   -0.039627
   16.500000    0.923052    0.934047    0.910692    0.019707    0.039409    0.031562
   17.000000    0.759752    0.827893    0.805514   -0.032769    0.019096    0.015838
   17.500000    0.716292    0.682471    0.692885    0.018554    0.005070    0.031270
   18.000000    0.648264    0.677554    0.673092   -0.027530    0.002261    0.020523
   18.500000    0.624928    0.595017    0.606074    0.011214   -0.010629    0.032444
   19.000000    0.581626    0.523282    0.532948    0.004985    0.004222   -0.006429
   19.500000    0.460794    0.501714    0.491416   -0.011568    0.015050    0.010942
   20.000000    0.450050    0.471914    0.481000   -0.003013    0.008598    0.019826
   20.500000    0.404541    0.427559    0.410875   -0.001463    0.000648    0.005303
   21.000000    0.384526    0.386071    0.382009    0.005289    0.007533    0.005448
   21.500000    0.362463    0.355481    0.335816    0.007855    0.000900   -0.002847
   22.000000    0.303185    0.326713    0.321141    0.006697    0.013336   -0.006347
   22.500000    0.279277    0.291952    0.287676   -0.013981    0.011728    0.002830
   23.000000    0.280672    0.271481    0.268933   -0.007401    0.010663   -0.004838
   23.500000    0.229273    0.234602    0.248123   -0.007837    0.007277   -0.000269
   24.000000    0.226004    0.223349    0.222788   -0.008318   -0.006828    0.005911
```

Every transition under 30 eV was moved up by the 0.754 eV that brings the gap to HSE06's, with its dipole kept, and ε₁ was found again. That takes the mean static permittivity from 4.09 to 3.76, with principal values from 3.58 to 3.89.

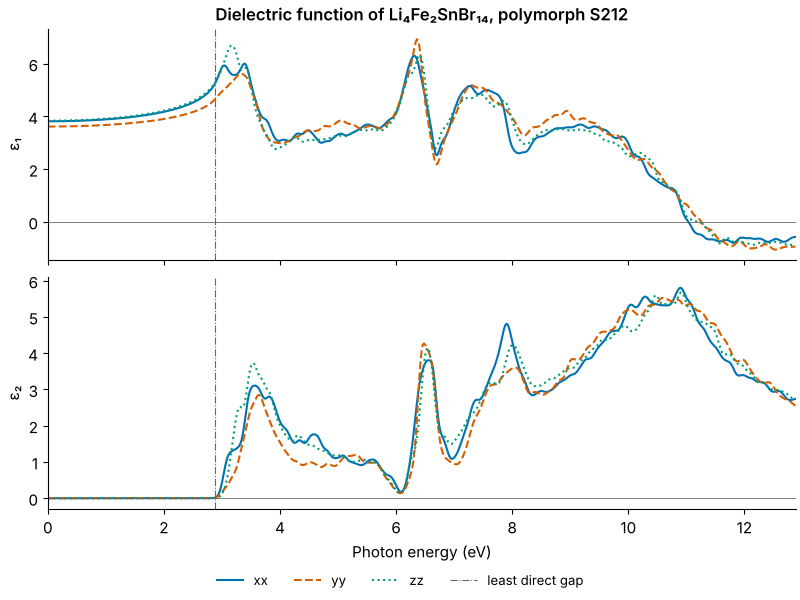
The real (top) and imaginary (bottom) diagonal parts of the dielectric tensor from independent transitions in r²SCAN+rVV10+U, moved up by 0.75 eV to HSE06's gap, smoothed by 0.05 eV.

The table gives the tensor that results, in the axes above, each value as a mean over 0.02 eV. The complex index is n + ik = √ε, the absorption coefficient is α = 4πk/λ, and the reflectance face on is |(√ε − 1)/(√ε + 1)|². In the table n, k and α are those of the mean of the tensor's diagonal, and R is the mean over its three principal polarisations.

| Energy (eV) | ε₁ xx | ε₁ yy | ε₁ zz | ε₁ xy | ε₁ xz | ε₁ yz | ε₂ xx | ε₂ yy | ε₂ zz | ε₂ xy | ε₂ xz | ε₂ yz | n | k | α (1/µm) | R (%) |
| --- | --- | --- | --- | --- | --- | --- | --- | --- | --- | --- | --- | --- | --- | --- | --- | --- |
| 0.0 | 3.81 | 3.62 | 3.84 | -0.02 | -0.04 | -0.10 | 0.00 | 0.00 | 0.00 | 0.00 | 0.00 | 0.00 | 1.938 | 0.000 | 0.00 | 10.2 |
| 0.5 | 3.83 | 3.63 | 3.86 | -0.02 | -0.04 | -0.10 | 0.00 | 0.00 | 0.00 | 0.00 | 0.00 | 0.00 | 1.943 | 0.000 | 0.00 | 10.3 |
| 1.0 | 3.89 | 3.68 | 3.92 | -0.02 | -0.04 | -0.10 | 0.00 | 0.00 | 0.00 | 0.00 | 0.00 | 0.00 | 1.956 | 0.000 | 0.00 | 10.5 |
| 1.5 | 3.99 | 3.76 | 4.03 | -0.02 | -0.05 | -0.11 | 0.00 | 0.00 | 0.00 | 0.00 | 0.00 | 0.00 | 1.981 | 0.000 | 0.00 | 10.8 |
| 1.9 | 4.13 | 3.87 | 4.17 | -0.03 | -0.05 | -0.12 | 0.00 | 0.00 | 0.00 | 0.00 | 0.00 | 0.00 | 2.014 | 0.000 | 0.00 | 11.3 |
| 2.0 | 4.17 | 3.90 | 4.22 | -0.03 | -0.06 | -0.13 | 0.00 | 0.00 | 0.00 | 0.00 | 0.00 | 0.00 | 2.024 | 0.000 | 0.00 | 11.5 |
| 2.1 | 4.23 | 3.94 | 4.27 | -0.03 | -0.06 | -0.13 | 0.00 | 0.00 | 0.00 | 0.00 | 0.00 | 0.00 | 2.036 | 0.000 | 0.00 | 11.6 |
| 2.2 | 4.28 | 3.99 | 4.33 | -0.04 | -0.06 | -0.14 | 0.00 | 0.00 | 0.00 | 0.00 | 0.00 | 0.00 | 2.050 | 0.000 | 0.00 | 11.8 |
| 2.3 | 4.35 | 4.04 | 4.40 | -0.04 | -0.07 | -0.14 | 0.00 | 0.00 | 0.00 | 0.00 | 0.00 | 0.00 | 2.065 | 0.000 | 0.00 | 12.1 |
| 2.4 | 4.43 | 4.10 | 4.48 | -0.04 | -0.08 | -0.15 | 0.00 | 0.00 | 0.00 | 0.00 | 0.00 | 0.00 | 2.083 | 0.000 | 0.00 | 12.3 |
| 2.5 | 4.52 | 4.17 | 4.58 | -0.05 | -0.08 | -0.16 | 0.00 | 0.00 | 0.00 | 0.00 | 0.00 | 0.00 | 2.103 | 0.000 | 0.00 | 12.6 |
| 2.6 | 4.64 | 4.25 | 4.70 | -0.06 | -0.10 | -0.17 | 0.00 | 0.00 | 0.00 | 0.00 | 0.00 | 0.00 | 2.128 | 0.000 | 0.00 | 13.0 |
| 2.7 | 4.78 | 4.35 | 4.85 | -0.07 | -0.11 | -0.18 | 0.00 | 0.00 | 0.00 | 0.00 | 0.00 | 0.00 | 2.159 | 0.000 | 0.00 | 13.4 |
| 2.8 | 4.98 | 4.48 | 5.04 | -0.08 | -0.14 | -0.19 | 0.00 | 0.00 | 0.00 | 0.00 | 0.00 | 0.00 | 2.199 | 0.000 | 0.00 | 14.0 |
| 2.9 | 5.29 | 4.69 | 5.32 | -0.12 | -0.20 | -0.20 | 0.00 | 0.00 | 0.00 | 0.00 | 0.00 | 0.00 | 2.258 | 0.000 | 0.01 | 14.9 |
| 3.0 | 5.98 | 4.99 | 5.80 | -0.20 | -0.36 | -0.18 | 0.28 | 0.17 | 0.06 | -0.10 | -0.05 | -0.01 | 2.364 | 0.036 | 1.09 | 16.4 |
| 3.1 | 5.79 | 5.14 | 6.51 | -0.09 | -0.36 | -0.20 | 1.35 | 0.32 | 0.52 | -0.26 | -0.48 | 0.13 | 2.416 | 0.151 | 4.75 | 17.4 |
| 3.2 | 5.53 | 5.24 | 6.59 | 0.08 | 0.19 | -0.70 | 1.42 | 0.65 | 1.89 | -0.21 | -0.78 | 0.14 | 2.420 | 0.273 | 8.84 | 17.8 |
| 3.3 | 5.55 | 5.69 | 5.68 | 0.07 | 0.52 | -0.50 | 1.42 | 1.10 | 2.74 | 0.09 | -0.27 | -0.25 | 2.403 | 0.365 | 12.20 | 18.0 |
| 3.4 | 6.28 | 5.52 | 6.01 | -0.20 | 0.36 | -0.47 | 2.17 | 1.70 | 2.14 | 0.01 | 0.09 | -0.34 | 2.470 | 0.405 | 13.97 | 19.0 |
| 3.5 | 5.11 | 4.92 | 5.10 | -0.30 | -0.30 | -0.37 | 3.05 | 2.64 | 3.49 | -0.10 | 0.02 | -0.30 | 2.339 | 0.654 | 23.20 | 19.1 |
| 3.6 | 4.50 | 4.63 | 3.89 | -0.17 | 0.41 | -0.07 | 3.04 | 2.89 | 3.46 | -0.45 | 0.11 | -0.54 | 2.202 | 0.711 | 25.92 | 18.2 |
| 3.7 | 3.85 | 3.41 | 3.53 | 0.41 | -0.27 | -0.05 | 2.64 | 2.57 | 3.45 | -0.31 | 0.15 | -0.35 | 2.026 | 0.712 | 26.71 | 16.3 |
| 3.8 | 3.91 | 3.15 | 3.43 | 0.21 | -0.12 | -0.12 | 2.91 | 2.25 | 3.05 | -0.12 | -0.09 | -0.45 | 1.992 | 0.688 | 26.48 | 15.4 |
| 3.9 | 3.23 | 3.05 | 2.66 | 0.27 | 0.01 | 0.03 | 2.62 | 1.77 | 2.46 | 0.09 | -0.16 | -0.32 | 1.835 | 0.623 | 24.61 | 12.9 |
| 4.0 | 3.04 | 2.99 | 2.86 | 0.15 | 0.04 | 0.11 | 2.05 | 1.58 | 2.12 | 0.14 | -0.24 | -0.35 | 1.802 | 0.532 | 21.56 | 11.5 |
| 4.1 | 3.17 | 3.05 | 3.03 | 0.09 | 0.05 | -0.05 | 1.95 | 1.24 | 1.68 | 0.01 | -0.10 | -0.09 | 1.812 | 0.448 | 18.61 | 10.6 |
| 4.2 | 3.10 | 3.08 | 3.09 | 0.10 | 0.16 | -0.04 | 1.54 | 0.95 | 1.35 | 0.04 | 0.00 | -0.25 | 1.794 | 0.357 | 15.20 | 9.6 |
| 4.3 | 3.50 | 3.18 | 3.12 | 0.06 | -0.02 | 0.00 | 1.61 | 1.07 | 1.97 | 0.07 | -0.01 | -0.41 | 1.855 | 0.418 | 18.22 | 11.0 |
| 4.4 | 3.21 | 3.38 | 2.99 | 0.00 | -0.02 | -0.02 | 1.46 | 0.88 | 1.73 | -0.01 | -0.04 | -0.37 | 1.826 | 0.371 | 16.56 | 10.3 |
| 4.5 | 3.59 | 3.50 | 3.20 | 0.25 | -0.12 | 0.02 | 1.74 | 0.99 | 1.43 | 0.08 | -0.04 | -0.30 | 1.888 | 0.367 | 16.76 | 11.0 |
| 4.6 | 3.28 | 3.50 | 3.18 | 0.09 | 0.06 | 0.20 | 1.76 | 0.90 | 1.43 | 0.14 | -0.22 | -0.31 | 1.859 | 0.367 | 17.12 | 10.7 |
| 4.7 | 2.85 | 3.46 | 3.16 | -0.11 | -0.06 | 0.20 | 1.57 | 0.77 | 1.36 | 0.13 | -0.03 | -0.23 | 1.810 | 0.342 | 16.29 | 9.9 |
| 4.8 | 3.10 | 3.65 | 3.13 | -0.15 | 0.15 | 0.17 | 1.38 | 1.02 | 1.33 | 0.02 | -0.27 | 0.01 | 1.846 | 0.337 | 16.39 | 10.2 |
| 4.9 | 3.13 | 3.59 | 3.23 | -0.06 | 0.13 | 0.11 | 1.01 | 0.87 | 1.28 | -0.09 | 0.06 | -0.09 | 1.844 | 0.286 | 14.20 | 9.8 |
| 5.0 | 3.24 | 3.82 | 3.32 | 0.12 | 0.05 | 0.12 | 1.04 | 0.92 | 1.16 | -0.13 | -0.01 | -0.14 | 1.881 | 0.276 | 13.98 | 10.2 |
| 5.1 | 3.26 | 3.85 | 3.14 | -0.10 | 0.15 | 0.03 | 1.28 | 1.17 | 1.09 | 0.05 | -0.05 | -0.08 | 1.875 | 0.315 | 16.27 | 10.3 |
| 5.2 | 3.32 | 3.70 | 3.28 | -0.09 | 0.07 | 0.04 | 1.01 | 1.15 | 1.01 | -0.15 | -0.06 | -0.09 | 1.875 | 0.282 | 14.85 | 10.1 |
| 5.3 | 3.41 | 3.65 | 3.43 | 0.08 | 0.20 | -0.05 | 1.00 | 1.21 | 1.08 | -0.16 | 0.07 | -0.16 | 1.893 | 0.289 | 15.55 | 10.4 |
| 5.4 | 3.56 | 3.44 | 3.49 | 0.15 | 0.04 | 0.16 | 0.93 | 1.06 | 1.13 | 0.00 | 0.12 | -0.18 | 1.889 | 0.275 | 15.05 | 10.3 |
| 5.5 | 3.78 | 3.68 | 3.47 | 0.11 | 0.06 | 0.06 | 1.08 | 1.00 | 1.10 | -0.07 | -0.08 | -0.13 | 1.928 | 0.274 | 15.30 | 10.8 |
| 5.6 | 3.67 | 3.70 | 3.56 | 0.15 | 0.19 | 0.09 | 1.04 | 0.93 | 0.88 | 0.09 | 0.19 | -0.07 | 1.924 | 0.247 | 14.01 | 10.6 |
| 5.7 | 3.46 | 3.53 | 3.34 | 0.00 | -0.10 | 0.08 | 0.87 | 0.92 | 0.88 | 0.18 | 0.13 | -0.14 | 1.870 | 0.238 | 13.73 | 9.9 |
| 5.8 | 3.65 | 3.59 | 3.43 | -0.10 | -0.07 | 0.10 | 0.64 | 0.58 | 0.69 | 0.05 | 0.04 | -0.11 | 1.893 | 0.168 | 9.86 | 9.8 |
| 5.9 | 3.91 | 3.84 | 3.76 | -0.10 | -0.06 | 0.08 | 0.67 | 0.46 | 0.53 | 0.05 | 0.05 | -0.14 | 1.963 | 0.140 | 8.39 | 10.8 |
| 6.0 | 4.03 | 4.19 | 4.11 | -0.14 | -0.09 | 0.09 | 0.35 | 0.16 | 0.18 | 0.01 | 0.02 | -0.07 | 2.027 | 0.056 | 3.41 | 11.5 |
| 6.1 | 4.80 | 4.76 | 4.68 | -0.17 | -0.10 | 0.08 | 0.12 | 0.11 | 0.11 | -0.05 | 0.00 | -0.06 | 2.180 | 0.026 | 1.58 | 13.8 |
| 6.2 | 5.83 | 5.61 | 5.76 | -0.23 | -0.12 | 0.03 | 0.55 | 0.43 | 0.63 | -0.24 | -0.04 | -0.20 | 2.397 | 0.112 | 7.02 | 17.0 |
| 6.3 | 6.33 | 6.30 | 5.46 | 0.01 | -0.13 | 0.16 | 1.69 | 0.72 | 1.05 | -0.50 | -0.22 | 0.15 | 2.467 | 0.234 | 14.97 | 18.4 |
| 6.4 | 5.70 | 7.44 | 6.61 | 0.85 | 0.15 | -0.28 | 3.58 | 3.71 | 1.97 | -0.91 | -0.18 | -0.13 | 2.632 | 0.586 | 38.03 | 22.6 |
| 6.5 | 4.96 | 4.40 | 5.68 | 0.73 | 0.52 | 0.56 | 3.65 | 3.53 | 3.56 | 0.93 | -0.14 | -0.07 | 2.363 | 0.757 | 49.87 | 20.4 |
| 6.6 | 4.19 | 3.37 | 3.54 | -0.04 | -0.19 | -0.31 | 3.21 | 3.47 | 3.60 | 0.51 | 0.04 | -0.24 | 2.091 | 0.819 | 54.80 | 18.3 |
| 6.7 | 2.01 | 1.80 | 2.64 | -0.20 | 0.34 | 0.54 | 2.00 | 2.09 | 1.91 | 0.01 | -0.33 | -0.28 | 1.595 | 0.628 | 42.64 | 11.3 |
| 6.8 | 3.18 | 2.92 | 3.58 | -0.05 | 0.30 | 0.37 | 1.74 | 1.15 | 1.92 | 0.09 | 0.36 | 0.24 | 1.848 | 0.434 | 29.92 | 10.8 |
| 6.9 | 3.32 | 3.45 | 3.66 | -0.20 | -0.16 | 0.02 | 1.10 | 1.04 | 1.49 | 0.08 | 0.04 | 0.27 | 1.893 | 0.320 | 22.37 | 10.6 |
| 7.0 | 4.23 | 3.90 | 4.32 | -0.23 | -0.05 | -0.24 | 1.13 | 0.97 | 1.57 | -0.01 | 0.10 | 0.14 | 2.059 | 0.297 | 21.04 | 12.8 |
| 7.1 | 4.83 | 4.51 | 4.52 | -0.11 | 0.02 | -0.15 | 1.41 | 0.94 | 1.75 | -0.13 | 0.01 | -0.16 | 2.172 | 0.314 | 22.62 | 14.5 |
| 7.2 | 5.02 | 5.01 | 4.73 | -0.06 | -0.11 | 0.06 | 1.90 | 1.34 | 2.13 | -0.10 | 0.05 | -0.37 | 2.254 | 0.397 | 28.96 | 16.2 |
| 7.3 | 5.21 | 5.26 | 4.63 | -0.09 | 0.01 | 0.27 | 2.54 | 1.92 | 2.30 | -0.15 | 0.02 | -0.28 | 2.297 | 0.491 | 36.33 | 17.4 |
| 7.4 | 4.73 | 5.03 | 4.83 | 0.11 | -0.02 | 0.42 | 2.76 | 2.30 | 2.48 | -0.15 | 0.04 | -0.01 | 2.274 | 0.553 | 41.45 | 17.5 |
| 7.5 | 5.05 | 5.12 | 4.89 | 0.08 | -0.07 | 0.37 | 2.84 | 2.68 | 2.96 | -0.14 | 0.00 | 0.31 | 2.322 | 0.609 | 46.30 | 18.5 |
| 7.6 | 5.04 | 4.84 | 4.59 | 0.21 | -0.20 | -0.04 | 3.27 | 3.10 | 3.21 | -0.03 | -0.03 | 0.54 | 2.304 | 0.694 | 53.43 | 19.2 |
| 7.7 | 4.95 | 4.51 | 4.32 | 0.12 | -0.11 | -0.27 | 3.59 | 3.06 | 3.16 | -0.16 | -0.10 | 0.31 | 2.262 | 0.723 | 56.42 | 19.0 |
| 7.8 | 4.81 | 4.51 | 4.53 | 0.01 | 0.04 | -0.35 | 4.11 | 3.22 | 3.12 | 0.05 | -0.19 | 0.02 | 2.280 | 0.764 | 60.39 | 19.6 |
| 7.9 | 3.84 | 4.28 | 4.53 | 0.03 | 0.18 | -0.34 | 5.06 | 3.44 | 3.93 | 0.03 | -0.23 | -0.11 | 2.250 | 0.921 | 73.75 | 21.2 |
| 8.0 | 2.72 | 3.91 | 3.74 | 0.05 | 0.12 | -0.37 | 4.18 | 3.56 | 4.31 | 0.00 | 0.31 | -0.27 | 2.092 | 0.960 | 77.81 | 20.3 |
| 8.1 | 2.44 | 3.51 | 3.12 | 0.09 | -0.23 | 0.12 | 3.68 | 3.63 | 4.03 | 0.00 | 0.10 | -0.54 | 1.984 | 0.953 | 78.25 | 19.3 |
| 8.2 | 2.74 | 3.27 | 2.93 | 0.29 | -0.28 | 0.07 | 3.48 | 3.31 | 3.66 | 0.22 | -0.41 | -0.33 | 1.945 | 0.895 | 74.42 | 17.9 |
| 8.3 | 2.80 | 3.55 | 2.97 | -0.02 | 0.04 | 0.22 | 2.79 | 2.81 | 3.18 | 0.18 | -0.22 | -0.22 | 1.920 | 0.762 | 64.14 | 15.8 |
| 8.4 | 3.19 | 3.58 | 3.26 | -0.14 | 0.08 | 0.17 | 2.87 | 2.97 | 3.10 | 0.10 | -0.12 | -0.13 | 1.978 | 0.754 | 64.17 | 16.2 |
| 8.5 | 3.25 | 3.64 | 3.40 | -0.11 | 0.11 | 0.17 | 3.05 | 2.87 | 3.12 | -0.04 | -0.13 | -0.12 | 1.999 | 0.753 | 64.89 | 16.4 |
| 8.6 | 3.37 | 3.90 | 3.51 | -0.14 | 0.13 | 0.14 | 2.90 | 2.92 | 3.25 | -0.11 | -0.05 | -0.03 | 2.036 | 0.743 | 64.75 | 16.7 |
| 8.7 | 3.42 | 3.94 | 3.39 | 0.07 | 0.12 | 0.06 | 3.01 | 2.96 | 3.25 | -0.10 | -0.05 | -0.17 | 2.038 | 0.753 | 66.43 | 16.8 |
| 8.8 | 3.51 | 3.99 | 3.48 | 0.04 | 0.12 | 0.18 | 3.21 | 3.32 | 3.33 | -0.02 | -0.05 | -0.26 | 2.071 | 0.793 | 70.77 | 17.7 |
| 8.9 | 3.56 | 4.15 | 3.44 | -0.03 | 0.14 | 0.32 | 3.30 | 3.26 | 3.51 | -0.08 | -0.02 | -0.16 | 2.088 | 0.804 | 72.50 | 18.1 |
| 9.0 | 3.57 | 4.04 | 3.40 | 0.03 | 0.16 | 0.37 | 3.46 | 3.97 | 3.66 | -0.20 | -0.03 | -0.03 | 2.107 | 0.877 | 80.03 | 19.2 |
| 9.1 | 3.66 | 3.87 | 3.62 | 0.16 | 0.18 | 0.35 | 3.38 | 3.79 | 3.57 | -0.10 | 0.06 | 0.12 | 2.106 | 0.850 | 78.42 | 18.8 |
| 9.2 | 3.73 | 3.94 | 3.40 | 0.17 | 0.02 | 0.22 | 3.68 | 3.80 | 3.79 | -0.05 | -0.03 | 0.16 | 2.116 | 0.887 | 82.72 | 19.4 |
| 9.3 | 3.48 | 3.81 | 3.55 | 0.24 | 0.28 | 0.21 | 3.93 | 4.23 | 4.05 | 0.11 | 0.07 | 0.08 | 2.128 | 0.956 | 90.10 | 20.4 |
| 9.4 | 3.68 | 3.79 | 3.38 | 0.12 | -0.02 | 0.21 | 3.96 | 4.27 | 4.21 | 0.04 | 0.23 | 0.32 | 2.136 | 0.970 | 92.46 | 20.7 |
| 9.5 | 3.56 | 3.64 | 3.37 | 0.17 | -0.10 | 0.03 | 4.21 | 4.59 | 4.20 | 0.06 | -0.01 | 0.26 | 2.134 | 1.016 | 97.80 | 21.3 |
| 9.6 | 3.55 | 3.35 | 2.97 | 0.08 | 0.14 | -0.06 | 4.34 | 4.56 | 4.37 | 0.14 | -0.16 | 0.32 | 2.098 | 1.055 | 102.65 | 21.7 |
| 9.7 | 3.30 | 3.23 | 3.09 | 0.01 | 0.11 | -0.12 | 4.63 | 4.71 | 4.48 | 0.10 | 0.13 | 0.08 | 2.100 | 1.097 | 107.83 | 22.3 |
| 9.8 | 3.09 | 3.38 | 2.92 | 0.09 | -0.01 | 0.05 | 4.59 | 4.82 | 4.64 | 0.08 | 0.08 | 0.13 | 2.094 | 1.119 | 111.12 | 22.6 |
| 9.9 | 3.31 | 3.06 | 2.87 | 0.15 | -0.15 | -0.06 | 4.79 | 5.08 | 4.82 | -0.01 | -0.14 | 0.10 | 2.106 | 1.163 | 116.66 | 23.4 |
| 10.0 | 3.11 | 2.81 | 2.45 | 0.07 | 0.14 | -0.19 | 5.33 | 5.25 | 4.66 | 0.08 | 0.05 | 0.15 | 2.072 | 1.225 | 124.21 | 24.2 |
| 10.1 | 2.46 | 2.36 | 2.57 | 0.13 | 0.01 | -0.06 | 5.33 | 5.21 | 4.62 | 0.22 | 0.03 | -0.02 | 2.011 | 1.257 | 128.63 | 24.4 |
| 10.2 | 2.53 | 2.29 | 2.65 | -0.16 | -0.10 | -0.18 | 5.38 | 4.99 | 4.70 | 0.16 | 0.18 | 0.10 | 2.012 | 1.247 | 128.94 | 24.3 |
| 10.3 | 2.01 | 2.41 | 2.49 | -0.15 | -0.11 | -0.33 | 5.68 | 5.25 | 5.25 | 0.07 | 0.00 | -0.18 | 2.020 | 1.334 | 139.27 | 25.9 |
| 10.4 | 1.68 | 1.95 | 2.48 | -0.16 | -0.05 | -0.06 | 5.30 | 5.28 | 5.24 | -0.08 | -0.04 | -0.01 | 1.960 | 1.344 | 141.69 | 25.9 |
| 10.5 | 1.45 | 1.86 | 1.52 | 0.11 | 0.09 | -0.24 | 5.28 | 5.34 | 5.70 | -0.14 | 0.00 | -0.39 | 1.909 | 1.426 | 151.72 | 27.2 |
| 10.6 | 1.29 | 1.42 | 1.50 | 0.10 | -0.04 | 0.34 | 5.22 | 5.59 | 5.23 | 0.12 | -0.05 | -0.41 | 1.861 | 1.436 | 154.26 | 27.3 |
| 10.7 | 1.27 | 1.30 | 1.29 | 0.08 | 0.18 | 0.36 | 5.21 | 5.55 | 5.45 | 0.07 | 0.03 | -0.03 | 1.850 | 1.461 | 158.42 | 27.9 |
| 10.8 | 1.28 | 1.18 | 1.18 | -0.10 | -0.12 | 0.10 | 5.53 | 5.49 | 5.29 | 0.15 | 0.08 | 0.13 | 1.841 | 1.476 | 161.53 | 28.1 |
| 10.9 | 0.72 | 0.69 | 0.87 | 0.09 | 0.23 | -0.10 | 5.87 | 5.48 | 5.73 | -0.02 | 0.22 | -0.11 | 1.803 | 1.578 | 174.35 | 30.3 |
| 11.0 | 0.08 | 0.81 | 0.11 | 0.23 | -0.31 | 0.13 | 5.34 | 5.26 | 5.22 | -0.03 | -0.06 | -0.11 | 1.675 | 1.573 | 175.38 | 30.6 |
| 11.1 | -0.31 | 0.35 | 0.02 | 0.05 | 0.03 | 0.11 | 5.37 | 5.30 | 5.05 | 0.35 | -0.07 | 0.19 | 1.622 | 1.616 | 181.76 | 31.6 |
| 11.2 | -0.51 | 0.19 | -0.01 | -0.03 | -0.05 | -0.08 | 4.84 | 5.08 | 4.83 | 0.13 | 0.03 | 0.02 | 1.551 | 1.585 | 179.93 | 31.3 |
| 11.3 | -0.55 | -0.24 | -0.12 | 0.07 | -0.05 | 0.01 | 4.80 | 5.14 | 4.93 | 0.09 | 0.04 | 0.08 | 1.527 | 1.623 | 185.85 | 32.3 |
| 11.4 | -0.65 | -0.29 | -0.33 | -0.08 | 0.04 | -0.10 | 4.32 | 4.80 | 4.73 | 0.31 | -0.17 | -0.10 | 1.451 | 1.591 | 183.80 | 32.0 |
| 11.5 | -0.72 | -0.52 | -0.67 | -0.24 | 0.12 | 0.05 | 4.27 | 5.01 | 4.73 | 0.12 | 0.01 | -0.03 | 1.428 | 1.636 | 190.67 | 33.4 |
| 11.6 | -0.76 | -0.63 | -0.83 | -0.12 | 0.13 | -0.06 | 3.96 | 4.48 | 3.96 | 0.03 | -0.08 | -0.15 | 1.316 | 1.571 | 184.71 | 32.8 |
| 11.7 | -0.64 | -0.83 | -0.50 | -0.08 | 0.02 | 0.17 | 3.83 | 4.31 | 4.02 | 0.08 | 0.23 | -0.04 | 1.312 | 1.543 | 182.99 | 32.0 |
| 11.8 | -0.86 | -0.96 | -0.81 | -0.19 | -0.13 | -0.06 | 3.77 | 3.87 | 3.87 | 0.02 | -0.02 | -0.04 | 1.236 | 1.552 | 185.58 | 33.3 |
| 11.9 | -0.53 | -0.67 | -0.65 | -0.10 | 0.00 | 0.04 | 3.40 | 3.75 | 3.72 | -0.06 | -0.03 | -0.12 | 1.237 | 1.465 | 176.70 | 30.8 |
| 12.0 | -0.59 | -0.90 | -0.82 | -0.07 | -0.09 | 0.15 | 3.46 | 3.87 | 3.66 | 0.05 | -0.09 | -0.09 | 1.219 | 1.502 | 182.70 | 32.1 |
| 12.1 | -0.52 | -0.99 | -0.70 | -0.06 | 0.00 | 0.12 | 3.28 | 3.52 | 3.45 | -0.12 | -0.12 | -0.02 | 1.174 | 1.454 | 178.37 | 31.4 |
| 12.2 | -0.66 | -0.98 | -0.91 | 0.04 | 0.06 | 0.19 | 3.13 | 3.28 | 3.18 | 0.05 | -0.04 | -0.02 | 1.109 | 1.441 | 178.16 | 32.0 |
| 12.3 | -0.63 | -0.96 | -0.71 | -0.04 | 0.02 | 0.16 | 3.19 | 3.12 | 3.14 | 0.00 | -0.14 | 0.14 | 1.113 | 1.416 | 176.53 | 31.3 |
| 12.4 | -0.83 | -0.86 | -0.91 | -0.09 | 0.14 | 0.03 | 3.07 | 3.26 | 2.99 | 0.01 | -0.09 | 0.17 | 1.086 | 1.430 | 179.76 | 32.1 |
| 12.5 | -0.66 | -1.09 | -0.75 | 0.00 | 0.16 | 0.08 | 2.91 | 3.11 | 3.00 | -0.01 | 0.07 | 0.05 | 1.069 | 1.406 | 178.16 | 31.7 |
| 12.6 | -0.65 | -1.00 | -0.79 | -0.04 | 0.20 | 0.01 | 3.04 | 2.83 | 2.99 | 0.02 | 0.03 | 0.09 | 1.060 | 1.393 | 177.92 | 31.6 |
| 12.7 | -0.78 | -0.97 | -0.84 | -0.01 | 0.07 | -0.03 | 2.78 | 2.71 | 2.96 | 0.09 | 0.18 | 0.04 | 1.021 | 1.380 | 177.68 | 31.9 |
| 12.8 | -0.56 | -0.94 | -0.88 | -0.11 | -0.08 | -0.05 | 2.66 | 2.69 | 2.71 | 0.05 | 0.06 | -0.01 | 1.002 | 1.341 | 173.92 | 30.9 |
| 13.0 | -0.62 | -0.90 | -0.82 | -0.03 | 0.09 | -0.05 | 2.91 | 2.53 | 2.58 | -0.01 | 0.04 | 0.04 | 1.001 | 1.335 | 175.94 | 31.0 |
| 13.5 | -1.14 | -0.79 | -0.88 | 0.00 | -0.06 | 0.12 | 2.19 | 2.20 | 2.29 | -0.17 | 0.03 | 0.01 | 0.858 | 1.295 | 177.22 | 33.1 |
| 14.0 | -1.02 | -0.83 | -0.88 | 0.05 | -0.01 | 0.06 | 1.70 | 1.84 | 1.71 | -0.07 | 0.02 | 0.02 | 0.728 | 1.200 | 170.28 | 34.3 |
| 14.5 | -0.81 | -0.67 | -0.72 | 0.05 | -0.04 | -0.01 | 1.35 | 1.53 | 1.45 | -0.01 | -0.01 | 0.04 | 0.666 | 1.085 | 159.47 | 32.7 |
| 15.0 | -0.57 | -0.57 | -0.53 | 0.03 | -0.02 | 0.03 | 1.21 | 1.28 | 1.26 | 0.02 | -0.02 | 0.02 | 0.638 | 0.982 | 149.29 | 30.1 |
| 15.5 | -0.35 | -0.39 | -0.39 | 0.01 | -0.02 | 0.03 | 1.14 | 1.22 | 1.16 | 0.02 | -0.04 | 0.01 | 0.654 | 0.897 | 140.99 | 26.2 |
| 16.0 | -0.29 | -0.29 | -0.29 | 0.01 | 0.03 | -0.03 | 0.99 | 1.05 | 0.99 | 0.03 | -0.04 | 0.03 | 0.617 | 0.819 | 132.79 | 24.9 |
| 16.5 | -0.10 | -0.18 | -0.13 | -0.04 | 0.02 | 0.05 | 0.90 | 1.08 | 0.91 | 0.03 | -0.03 | 0.03 | 0.646 | 0.744 | 124.50 | 20.8 |
| 17.0 | -0.15 | -0.19 | -0.15 | 0.01 | 0.02 | 0.01 | 0.98 | 1.02 | 0.95 | 0.01 | 0.03 | 0.04 | 0.647 | 0.761 | 131.09 | 21.4 |
| 17.5 | -0.21 | -0.19 | -0.20 | 0.01 | 0.00 | 0.02 | 0.81 | 0.85 | 0.80 | 0.02 | 0.00 | 0.04 | 0.568 | 0.722 | 128.03 | 23.8 |
| 18.0 | -0.06 | -0.15 | -0.10 | 0.00 | 0.01 | 0.01 | 0.70 | 0.74 | 0.74 | -0.03 | 0.00 | 0.01 | 0.561 | 0.648 | 118.25 | 21.4 |
| 18.5 | -0.03 | -0.09 | -0.04 | -0.01 | 0.00 | -0.02 | 0.71 | 0.70 | 0.63 | -0.01 | 0.02 | 0.03 | 0.560 | 0.607 | 113.90 | 20.1 |
| 19.0 | -0.02 | -0.03 | -0.01 | 0.00 | 0.01 | -0.01 | 0.63 | 0.62 | 0.64 | 0.00 | 0.02 | 0.01 | 0.552 | 0.571 | 109.90 | 19.3 |
| 19.5 | 0.03 | 0.00 | 0.03 | 0.00 | -0.02 | 0.02 | 0.60 | 0.58 | 0.60 | 0.01 | 0.00 | 0.00 | 0.552 | 0.535 | 105.73 | 18.1 |
| 20.0 | 0.04 | 0.09 | 0.03 | -0.01 | 0.01 | 0.01 | 0.53 | 0.51 | 0.51 | 0.00 | 0.00 | 0.01 | 0.534 | 0.481 | 97.40 | 17.4 |
| 20.5 | 0.10 | 0.12 | 0.09 | -0.01 | 0.00 | 0.00 | 0.48 | 0.47 | 0.48 | 0.00 | 0.00 | 0.01 | 0.543 | 0.440 | 91.33 | 15.6 |
| 21.0 | 0.13 | 0.12 | 0.11 | 0.00 | -0.02 | -0.01 | 0.45 | 0.44 | 0.43 | -0.01 | 0.01 | 0.00 | 0.538 | 0.409 | 87.15 | 15.1 |
| 21.5 | 0.16 | 0.14 | 0.15 | 0.00 | -0.01 | 0.01 | 0.39 | 0.41 | 0.40 | 0.00 | 0.00 | 0.02 | 0.538 | 0.374 | 81.40 | 14.1 |
| 22.0 | 0.18 | 0.20 | 0.20 | 0.00 | 0.00 | 0.01 | 0.34 | 0.38 | 0.34 | 0.00 | 0.01 | 0.00 | 0.545 | 0.322 | 71.90 | 12.5 |
| 22.5 | 0.23 | 0.24 | 0.24 | 0.00 | -0.01 | 0.00 | 0.31 | 0.33 | 0.32 | 0.01 | 0.00 | 0.00 | 0.565 | 0.286 | 65.23 | 10.7 |
| 23.0 | 0.27 | 0.26 | 0.27 | -0.02 | 0.00 | 0.00 | 0.29 | 0.31 | 0.28 | 0.00 | 0.00 | 0.01 | 0.575 | 0.254 | 59.31 | 9.6 |
| 23.5 | 0.30 | 0.28 | 0.30 | -0.01 | 0.00 | 0.00 | 0.28 | 0.29 | 0.28 | -0.01 | 0.00 | 0.00 | 0.593 | 0.240 | 57.19 | 8.6 |
| 24.0 | 0.31 | 0.31 | 0.32 | -0.01 | 0.00 | 0.00 | 0.27 | 0.26 | 0.25 | -0.01 | 0.00 | 0.00 | 0.598 | 0.215 | 52.35 | 8.0 |
| 24.5 | 0.34 | 0.32 | 0.34 | 0.00 | 0.01 | 0.00 | 0.25 | 0.24 | 0.25 | -0.01 | 0.00 | 0.01 | 0.614 | 0.202 | 50.17 | 7.2 |
| 25.0 | 0.37 | 0.35 | 0.36 | 0.00 | 0.00 | 0.00 | 0.22 | 0.21 | 0.22 | 0.00 | 0.00 | 0.00 | 0.626 | 0.172 | 43.69 | 6.3 |

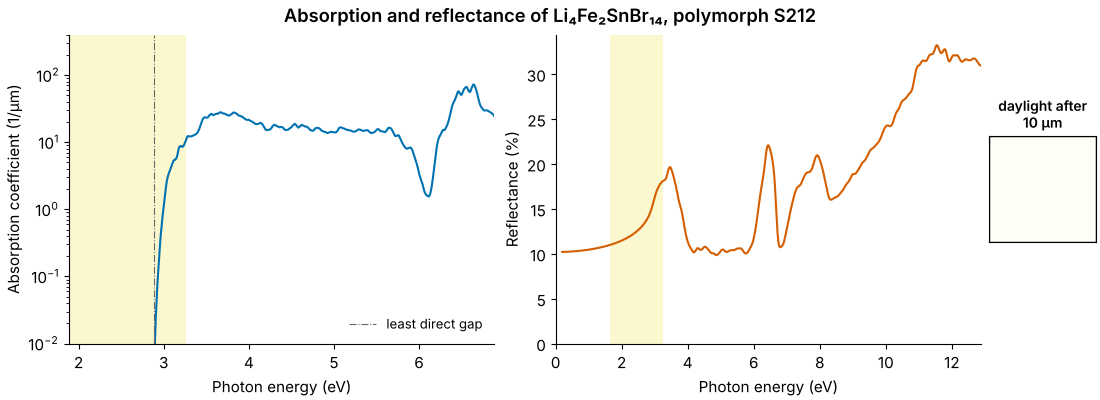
The absorption coefficient of the mean permittivity (left), and the reflectance face on as a mean over polarisations, smoothed by 0.05 eV (middle), moved up by 0.75 eV to HSE06's gap. Yellow marks the visible range. The square is the colour of daylight after 10 µm of the crystal, with no loss to reflection.

Daylight that has passed 10 µm of the crystal has the CIELAB coordinates L* 100, a* -3, b* 5, which is pale yellow-green. With no shift it has L* 67, a* 66, b* 116, which is orange. Daylight and the eye are the CIE's standards, D65 and the observer of 1931.

These are the most prominent peaks of the mean ε₂ between bands below 13 eV, after smoothing by 0.1 eV. The shares are those of the transitions within 0.25 eV of each, by the shells on which they start and end.

| Energy (eV) | ε₂ | Largest shares |
| --- | --- | --- |
| 3.60 | 3.02 | Br p → Fe d 65% and Br p → Br p 22% |
| 6.54 | 3.61 | Br p → Fe d 31%, Br p → Br p 29% and Br p → Sn s 11% |
| 7.96 | 3.96 | Br p → Sn p 38%, Br p → Br p 24% and Br p → Br s 12% |
| 10.88 | 5.52 | Br p → Br d 34% and Br p → Br p 26% |

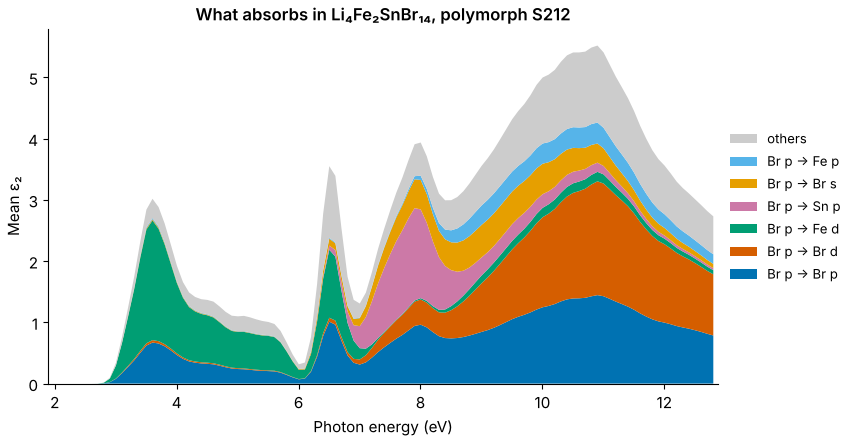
The mean ε₂, moved up by 0.75 eV to HSE06's gap, smoothed by 0.1 eV and split by the shells on which its transitions start and end. The shares are those at the coarser mesh's points, by the states' weights in the atoms' spheres.

#### Energy loss and films

A fast electron loses energy in proportion to −Im(1/ε), which peaks at a plasmon, where ε₁ passes through zero. A peak at which ε₁ stays far from zero comes from transitions between bands, and the main plasmon can lie above the range shown. Local fields, which are left out, move such peaks, and transitions above 30 eV count here only by their static part.

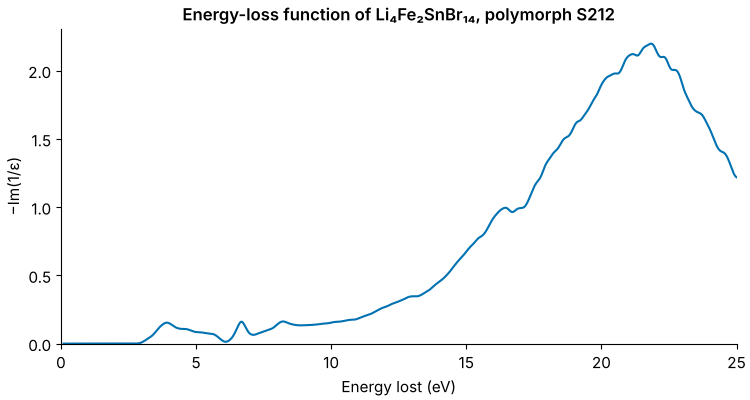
The loss function of the mean permittivity, as fast electrons would see it at small angles, moved up by 0.75 eV to HSE06's gap, smoothed by 0.1 eV.

| Peak (eV) | −Im(1/ε) | ε₁ there | ε₂ there |
| --- | --- | --- | --- |
| 21.84 | 2.20 | 0.17 | 0.37 |

A free-standing film of thickness d passes the share |(1 − r²) e^(iδ) / (1 − r² e^(2iδ))|² of the light, with r = (√ε − 1)/(√ε + 1) and δ = 2π √ε d/λ. The table gives it in %, for the mean permittivity.

| Wavelength (nm) | 50 nm | 200 nm | 1000 nm |
| --- | --- | --- | --- |
| 193 | 7.0 | 0.0 | 0.0 |
| 248 | 42.8 | 5.1 | 0.0 |
| 355 | 21.6 | 0.7 | 0.0 |
| 405 | 46.5 | 30.1 | 2.1 |
| 486 | 60.7 | 73.7 | 69.9 |
| 589 | 68.1 | 65.8 | 96.1 |
| 656 | 72.1 | 80.2 | 90.9 |
| 1064 | 86.3 | 77.9 | 73.4 |
| 1550 | 92.9 | 66.0 | 66.0 |
| 2500 | 97.1 | 74.1 | 66.9 |

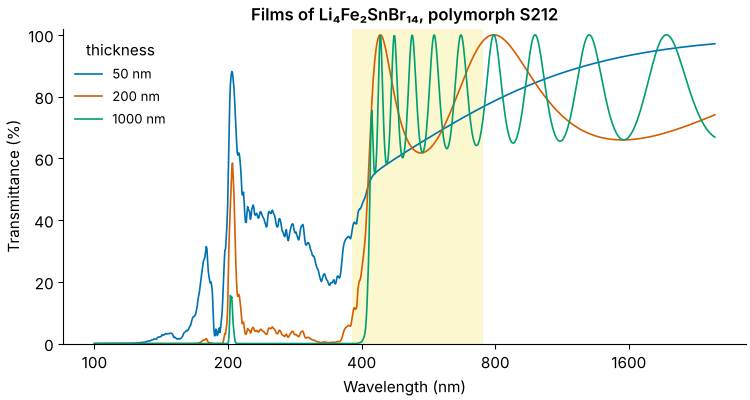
The transmittance of free-standing films of fine grains, with their interference fringes, moved up by 0.75 eV to HSE06's gap. Yellow marks the visible range.

#### Refractive index

Under the gap the principal indices are the roots of the tensor's eigenvalues, and the birefringence is the greatest less the least. The lattice's part, which lowers the index in the infrared, is left out.

| Wavelength (nm) | Least | Middle | Greatest | Mean | Birefringence |
| --- | --- | --- | --- | --- | --- |
| 486 | 2.034 | 2.135 | 2.174 | 2.114 | 0.140 |
| 589 | 1.972 | 2.054 | 2.083 | 2.036 | 0.111 |
| 656 | 1.953 | 2.029 | 2.056 | 2.012 | 0.103 |
| 1064 | 1.912 | 1.977 | 1.999 | 1.963 | 0.088 |
| 1550 | 1.900 | 1.963 | 1.984 | 1.949 | 0.084 |
| 2500 | 1.894 | 1.956 | 1.976 | 1.942 | 0.082 |
| 5000 | 1.892 | 1.952 | 1.973 | 1.939 | 0.081 |

The Abbe number is (n₅₈₉ − 1)/(n₄₈₆ − n₆₅₆) = 1.0363/0.10210 = 10. Infrared phonons and excitons, which are missing, would both lower it.

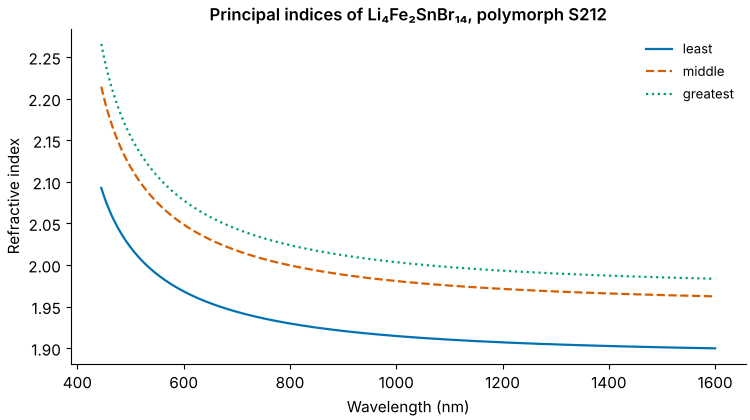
The three principal refractive indices where the crystal doesn't absorb by direct transitions, moved up by 0.75 eV to HSE06's gap. The lattice's part is left out.

Up to 2.16 eV the mean permittivity fits Sellmeier's form n² = 2.6753 + 1.0820 λ²/(λ² − 0.09213), with λ in µm, and misses by 3.2e-04 as a root mean square. From it come the group index, n − λ dn/dλ, and the dispersion of the group velocity, λ³/(2πc²) d²n/dλ². The lattice's part, which turns the dispersion negative in the infrared, is left out.

| Wavelength (nm) | Index | Group index | Dispersion (fs²/mm) |
| --- | --- | --- | --- |
| 589 | 2.037 | 2.298 | 1178 |
| 656 | 2.013 | 2.199 | 865 |
| 1064 | 1.963 | 2.016 | 333 |
| 1550 | 1.949 | 1.972 | 199 |
| 2500 | 1.943 | 1.951 | 114 |

#### As a solar absorber

A film of thickness d with a mirror behind it absorbs the share 1 − exp(−2αd) of each energy in the standard spectrum AM1.5G (ASTM G173, 1000 W/m²), which gives its short-circuit current J. Its dark current is taken as the emission of a perfect absorber with its gap of 2.7682 eV, without spin–orbit coupling, at 300 K: J₀ = 2πq (kT)³ (x² + 2x + 2) exp(−x)/(h³c²) = 1.00e-40 mA/cm², with q the electron's charge and x the gap over kT. So a weak edge lowers the current, and isn't allowed to raise the open-circuit voltage, V = kT ln(J/J₀ + 1)/q. The efficiency is the greatest power on the diode's curve, J × V × the fill factor, over the sunlight's. All the sunlight above the gap would give 3.4 mA/cm² and 7.6%, which is Shockley and Queisser's limit. Defects, reflection and transport are left out.

| Thickness (nm) | J (mA/cm²) | Share of the light above the gap (%) | V (V) | Fill factor | Efficiency (%) |
| --- | --- | --- | --- | --- | --- |
| 50 | 1.14 | 34 | 2.384 | 0.941 | 2.6 |
| 100 | 1.47 | 44 | 2.391 | 0.941 | 3.3 |
| 200 | 1.73 | 51 | 2.395 | 0.941 | 3.9 |
| 500 | 1.96 | 58 | 2.398 | 0.941 | 4.4 |
| 1000 | 2.09 | 62 | 2.400 | 0.941 | 4.7 |
| 2000 | 2.19 | 65 | 2.401 | 0.941 | 4.9 |
| 5000 | 2.30 | 68 | 2.403 | 0.941 | 5.2 |

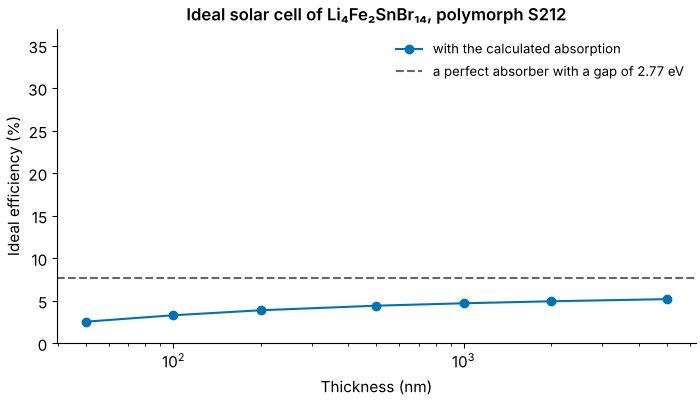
An ideal solar cell's efficiency against the film's thickness, with two passes of the light and a perfect absorber's dark current.

#### Error bars

Each value was found again from the coarser mesh's spectrum, and with the gap raised by its own error bar. Its error bar is the root of the sum of the two changes' squares. That covers the sampling of the Brillouin zone alone, and not along a₃, where both meshes have the same count. The last column has each value with r²SCAN+rVV10+U's own gap, and so shows how much it hangs on the functional. Neither covers excitons, local fields or the lattice's motion.

|  | Finer mesh | Coarser mesh | Gap raised by its error bar | ± | With no shift |
| --- | --- | --- | --- | --- | --- |
| Mean electronic permittivity after the shift | 3.757 | 3.763 | 3.756 | 0.006 | 4.086 |
| Least principal permittivity | 3.575 | 3.579 | 3.575 | 0.003 | 3.861 |
| Greatest principal permittivity | 3.887 | 3.893 | 3.887 | 0.006 | 4.248 |
| Mean index at 589 nm | 2.0363 | 2.0383 | 2.0361 | 0.0020 | – |
| Birefringence at 589 nm without local fields | 0.1111 | 0.1116 | 0.1110 | 0.0005 | – |
| Abbe number | 10.2 | 10.1 | 10.2 | 0.0 | – |
| Energy at which absorption first reaches 1 per µm (eV) | 2.996 | 2.993 | 2.997 | 0.004 | 2.255 |
| Absorption 0.5 eV above the least direct gap (1/µm) | 13.44 | 12.71 | 13.44 | 0.73 | 10.21 |
| Absorption 1 eV above the least direct gap (1/µm) | 24.85 | 25.14 | 24.86 | 0.29 | 19.69 |
| Ideal solar efficiency of a 500 nm film (%) | 4.43 | 4.47 | 4.42 | 0.04 | 15.56 |
| Ideal solar efficiency of a 2 µm film (%) | 4.95 | 5.03 | 4.93 | 0.09 | 16.76 |
| Solar limit of a perfect absorber with the same gap (%) | 7.63 | 7.63 | 7.61 | 0.02 | 22.52 |
| Reflectance at 589 nm (%) | 11.65 | 11.68 | 11.65 | 0.03 | 14.99 |

The error bar of HSE06's gaps is the 0.0012 eV between its two meshes, and covers the mesh alone.

#### Limits

The least gap is 0.12 eV under the least direct one, and absorption between the two, which needs a phonon, a turned spin or both, is left out.

HSE06's own direct gap is as low as 2.83 eV at its few points, so the single shift's 2.89 eV is too high.

The shift rests on HSE06. Another hybrid can give another gap, which the error bars don't cover.

Local fields differ between the axes, so they can change the birefringence by far more than its error bar here. A self-consistent response to a field includes them, and this spectrum doesn't.

Transitions within an open shell (d–d or f–f), which are weak but can set a crystal's colour, aren't described by independent electrons. Nor are the multiplets and the pull of a hole left in such a shell, so an edge that starts on one is rough.



Further known sources of error: the limited number of empty bands.

## Carrier masses and polarons of Li4Fe2SnBr14 (S212)

The bands are VASP's, in r²SCAN, with a Hubbard U where the polymorph has one.

The values are those of state S212, which stands for the polymorph.

### The bands

The cell, in Å, is the one relaxed in r²SCAN+rVV10, with 21 atoms. Tensors below are in its Cartesian frame, directions in square brackets are the nearest short multiples of its vectors, within 8°, and k-points are fractions of its reciprocal vectors.

```
    6.8018    -0.0152    -0.0107
   -3.1935     6.6712     0.0155
   -3.1235    -1.9485    12.8840
```

The density was found in r²SCAN+U without spin–orbit coupling, in VASP, with plane waves to 500 eV on a 5×4×2 mesh. rVV10, which serves the forces, is left out. U − J is 2.2 eV on Fe d, as fixed by matching HSE06's moment in this compound. The moments were started parallel, which needn't be the lowest order, and the cell ended with 10.0 μB. That state is kept at every temperature. That parts the two spins' edges by 116 meV for holes and 172 meV for electrons. Once heat disorders the moments both spins would count alike, which can double a band's effective density of states and add up to (k/e) ln 2 to the size of its Seebeck coefficient.

VASP printed these iterations, with the energy, its change and the residuals:

```
       N       E                     dE             d eps       ncg     rms          rms(c)
DAV:   1     0.146469178556E+04    0.14647E+04   -0.69007E+04 18470   0.365E+03
DAV:   2    -0.525557468436E+02   -0.15172E+04   -0.14244E+04 17900   0.109E+03
DAV:   3    -0.311077985143E+03   -0.25852E+03   -0.25290E+03 18290   0.268E+02
DAV:   4    -0.330304068039E+03   -0.19226E+02   -0.19008E+02 18330   0.769E+01
DAV:   5    -0.331237655262E+03   -0.93359E+00   -0.92317E+00 17560   0.170E+01
DAV:   6    -0.331325047995E+03   -0.87393E-01   -0.86651E-01 17800   0.556E+00    0.383E+01
DAV:   7    -0.278709883428E+03    0.52615E+02   -0.75111E+01 16690   0.157E+02    0.173E+01
DAV:   8    -0.279994835264E+03   -0.12850E+01   -0.89713E+00 18020   0.320E+01    0.154E+01
DAV:   9    -0.279577698648E+03    0.41714E+00   -0.19970E+00 17380   0.219E+01    0.951E+00
DAV:  10    -0.279488843540E+03    0.88855E-01   -0.81350E-01 17200   0.864E+00    0.566E+00
DAV:  11    -0.279497513724E+03   -0.86702E-02   -0.41180E-01 16870   0.131E+01    0.215E+00
DAV:  12    -0.279528603240E+03   -0.31090E-01   -0.62179E-02 17770   0.617E+00    0.138E+00
DAV:  13    -0.279527662739E+03    0.94050E-03   -0.97802E-03 17590   0.158E+00    0.108E+00
DAV:  14    -0.279529574296E+03   -0.19116E-02   -0.11146E-02 17210   0.132E+00    0.247E-01
DAV:  15    -0.279530181124E+03   -0.60683E-03   -0.20541E-03 15780   0.369E-01    0.109E-01
DAV:  16    -0.279530202611E+03   -0.21487E-04   -0.10609E-04  9700   0.206E-01    0.615E-02
DAV:  17    -0.279530244989E+03   -0.42378E-04   -0.16533E-04  9400   0.324E-01    0.358E-02
DAV:  18    -0.279530287721E+03   -0.42732E-04   -0.34899E-04 10790   0.146E-01    0.292E-02
DAV:  19    -0.279530279080E+03    0.86411E-05   -0.19522E-05  7400   0.100E-01    0.166E-02
DAV:  20    -0.279530274605E+03    0.44750E-05   -0.17883E-05  7030   0.784E-02    0.919E-03
DAV:  21    -0.279530273450E+03    0.11546E-05   -0.14461E-05  6610   0.765E-02
   1 F= -.27953027E+03 E0= -.27953027E+03  d E =-.108888E-62  mag=     9.9998
```

Transport needs the bands' slopes within a few kT of each edge, which a uniform mesh smooths over where a valley is narrow. So the levels were found on an 8×6×4 mesh, and its spacing was then halved, up to three times, wherever a band bends sharply near an edge. That gave 126 distinct k-points, 100 of them on the uniform mesh. 35 valence and 12 conduction levels come within 1.2 eV of the edges, and BoltzTraP2 fitted each by a Fourier series that reaches 95 Å in real space. The density, the levels and the fit took 1139 s on 60 CPUs (Intel Xeon).

These are the levels in eV that VASP returned at those k-points, beginning with the nearest to either edge. V1 is the highest valence level and C1 the lowest conduction level.

| k | V3 | V2 | V1 | C1 | C2 | C3 |
| --- | --- | --- | --- | --- | --- | --- |
| (0, 0, 0.5) | −0.4892 | −0.4367 | −0.3203 | 1.6997 | 1.8005 | 1.8106 |
| (0.062, 0, 0.375) | −0.5001 | −0.4430 | −0.3287 | 1.7005 | 1.7856 | 1.8307 |
| (0, 0, 0.375) | −0.4887 | −0.4381 | −0.3212 | 1.7029 | 1.7944 | 1.8079 |
| (0.062, 0, 0.5) | −0.4986 | −0.4409 | −0.3284 | 1.7015 | 1.7778 | 1.8272 |
| (0.125, 0, 0.25) | −0.5312 | −0.4588 | −0.3513 | 1.7031 | 1.7764 | 1.8334 |
| (0, 0, 0.25) | −0.4880 | −0.4417 | −0.3237 | 1.7107 | 1.7813 | 1.8024 |
| (0.062, 0, 0.25) | −0.5012 | −0.4468 | −0.3310 | 1.7048 | 1.7853 | 1.8182 |
| (0, 0.083, 0.5) | −0.5104 | −0.4498 | −0.3314 | 1.7056 | 1.8006 | 1.8156 |
| (0.062, −0.083, 0.375) | −0.4977 | −0.4511 | −0.3446 | 1.7057 | 1.7906 | 1.8186 |
| (0, 0, 0.125) | −0.4880 | −0.4457 | −0.3268 | 1.7193 | 1.7675 | 1.7993 |
| (0.062, −0.083, 0.5) | −0.4977 | −0.4515 | −0.3439 | 1.7070 | 1.7876 | 1.8257 |
| (0.125, 0, 0.5) | −0.5264 | −0.4528 | −0.3495 | 1.7071 | 1.7578 | 1.8315 |
| (0, 0, 0) | −0.4884 | −0.4475 | −0.3284 | 1.7237 | 1.7611 | 1.7984 |
| (0, 0.083, −0.375) | −0.5093 | −0.4490 | −0.3324 | 1.7084 | 1.7904 | 1.8097 |
| (0, 0.083, 0.375) | −0.5111 | −0.4541 | −0.3327 | 1.7089 | 1.8031 | 1.8161 |
| (0.062, 0, −0.375) | −0.4972 | −0.4415 | −0.3300 | 1.7089 | 1.7689 | 1.8141 |
| (0.062, −0.083, 0.25) | −0.4974 | −0.4534 | −0.3487 | 1.7101 | 1.7872 | 1.8093 |
| (0.062, 0, 0.125) | −0.5029 | −0.4502 | −0.3346 | 1.7119 | 1.7765 | 1.8070 |
| (0.062, 0, −0.25) | −0.4977 | −0.4445 | −0.3334 | 1.7194 | 1.7618 | 1.8012 |
| (0.25, 0, 0) | −0.5743 | −0.4967 | −0.4104 | 1.7134 | 1.7800 | 1.8018 |
| (0.125, 0, 0) | −0.5264 | −0.4614 | −0.3580 | 1.7140 | 1.7738 | 1.8010 |
| (0.25, 0, 0.25) | −0.5813 | −0.4941 | −0.4072 | 1.7140 | 1.7632 | 1.8373 |
| (0.062, −0.083, −0.375) | −0.4967 | −0.4543 | −0.3463 | 1.7142 | 1.7821 | 1.8131 |
| (0, 0.083, −0.25) | −0.5093 | −0.4524 | −0.3357 | 1.7160 | 1.7797 | 1.8026 |
| (0, 0.083, 0.25) | −0.5111 | −0.4597 | −0.3361 | 1.7162 | 1.7896 | 1.8109 |
| (0.062, 0, −0.125) | −0.5026 | −0.4485 | −0.3369 | 1.7245 | 1.7596 | 1.7963 |
| (0.062, 0, 0) | −0.5063 | −0.4510 | −0.3374 | 1.7198 | 1.7660 | 1.7993 |
| (0.062, −0.083, 0.125) | −0.4972 | −0.4573 | −0.3556 | 1.7176 | 1.7785 | 1.8016 |
| (0, 0.083, −0.125) | −0.5129 | −0.4582 | −0.3403 | 1.7245 | 1.7691 | 1.8003 |
| (0, 0.083, 0.125) | −0.5117 | −0.4636 | −0.3406 | 1.7238 | 1.7740 | 1.8059 |
| (0, 0.167, 0.5) | −0.5728 | −0.4844 | −0.3545 | 1.7211 | 1.8058 | 1.8205 |
| (0, 0.083, 0) | −0.5156 | −0.4631 | −0.3428 | 1.7280 | 1.7655 | 1.8021 |
| (0.125, −0.167, 0.25) | −0.5236 | −0.4888 | −0.4159 | 1.7226 | 1.7827 | 1.8205 |
| (0.375, −0.333, −0.25) | −0.6160 | −0.5760 | −0.5604 | 1.7230 | 1.8121 | 1.8210 |
| (0.062, −0.083, −0.25) | −0.4952 | −0.4580 | −0.3520 | 1.7240 | 1.7753 | 1.7985 |
| (0.125, −0.167, 0.5) | −0.5228 | −0.4905 | −0.4055 | 1.7248 | 1.7767 | 1.8373 |
| (0.25, −0.167, 0.5) | −0.5620 | −0.5130 | −0.4608 | 1.7253 | 1.7577 | 1.8493 |
| (0.062, −0.083, 0) | −0.4965 | −0.4604 | −0.3611 | 1.7257 | 1.7700 | 1.7964 |
| (0.25, 0, −0.25) | −0.5694 | −0.4904 | −0.4072 | 1.7264 | 1.7674 | 1.7988 |
| (0.125, 0, −0.25) | −0.5311 | −0.4553 | −0.3556 | 1.7268 | 1.7504 | 1.8012 |
| (0.125, 0.167, 0.25) | −0.6214 | −0.5152 | −0.3880 | 1.7271 | 1.7883 | 1.8170 |
| (0.375, −0.167, −0.25) | −0.5962 | −0.5414 | −0.4843 | 1.7271 | 1.7755 | 1.8143 |
| (0.25, −0.167, 0.25) | −0.5676 | −0.5100 | −0.4643 | 1.7282 | 1.7600 | 1.8367 |
| (0.375, −0.167, 0.5) | −0.6070 | −0.5319 | −0.4817 | 1.7282 | 1.7743 | 1.8471 |
| (0.062, −0.083, −0.125) | −0.4951 | −0.4606 | −0.3589 | 1.7294 | 1.7683 | 1.7941 |
| (0, 0.167, −0.25) | −0.5656 | −0.4875 | −0.3603 | 1.7295 | 1.7895 | 1.8026 |
| (0.375, 0, 0) | −0.5780 | −0.5218 | −0.4614 | 1.7295 | 1.7838 | 1.8011 |
| (0.5, 0.333, 0.25) | −0.6473 | −0.5679 | −0.5645 | 1.7295 | 1.8137 | 1.8289 |
| (0.125, 0.167, 0.5) | −0.6188 | −0.4976 | −0.3827 | 1.7303 | 1.7847 | 1.8162 |
| (0, 0.167, 0.25) | −0.5654 | −0.5009 | −0.3593 | 1.7305 | 1.7937 | 1.8246 |
| (0.25, 0, 0.5) | −0.5872 | −0.4872 | −0.4046 | 1.7307 | 1.7451 | 1.8322 |
| (0.5, 0.5, 0) | −0.6459 | −0.6182 | −0.5718 | 1.7312 | 1.8043 | 1.8274 |
| (0.375, −0.333, 0) | −0.6114 | −0.5688 | −0.5673 | 1.7330 | 1.7947 | 1.8228 |
| (0.375, −0.333, 0.5) | −0.6329 | −0.5668 | −0.5659 | 1.7336 | 1.8065 | 1.8448 |
| (0.5, 0.333, 0) | −0.6638 | −0.5608 | −0.5582 | 1.7352 | 1.7929 | 1.8287 |
| (0.125, 0.167, 0) | −0.5724 | −0.5221 | −0.3948 | 1.7354 | 1.7716 | 1.8200 |
| (0.25, −0.167, −0.25) | −0.5584 | −0.5137 | −0.4627 | 1.7356 | 1.7602 | 1.8052 |
| (0.25, −0.167, 0) | −0.5572 | −0.5104 | −0.4693 | 1.7357 | 1.7663 | 1.8030 |
| (0.125, −0.167, 0) | −0.5201 | −0.4943 | −0.4371 | 1.7363 | 1.7824 | 1.7946 |
| (0.25, 0.167, 0) | −0.6039 | −0.5350 | −0.4682 | 1.7375 | 1.7781 | 1.8149 |
| (0.375, −0.167, 0) | −0.6073 | −0.5349 | −0.4848 | 1.7384 | 1.7628 | 1.8110 |
| (0.375, 0, −0.25) | −0.6001 | −0.5205 | −0.4588 | 1.7385 | 1.7900 | 1.7957 |
| (0.375, −0.167, 0.25) | −0.6154 | −0.5265 | −0.4815 | 1.7391 | 1.7617 | 1.8342 |
| (0, 0.167, 0) | −0.5437 | −0.5048 | −0.3677 | 1.7396 | 1.7736 | 1.8110 |
| (0.375, 0, 0.25) | −0.5914 | −0.5140 | −0.4568 | 1.7414 | 1.7695 | 1.8148 |
| (0.125, 0.167, −0.25) | −0.5807 | −0.5045 | −0.3882 | 1.7421 | 1.7774 | 1.8037 |
| (0.25, 0.167, 0.25) | −0.6337 | −0.5296 | −0.4623 | 1.7422 | 1.7916 | 1.8116 |
| (0.5, 0.333, 0.5) | −0.6622 | −0.5728 | −0.5605 | 1.7424 | 1.8170 | 1.8437 |
| (0.125, −0.167, −0.25) | −0.5189 | −0.4957 | −0.4178 | 1.7443 | 1.7722 | 1.7987 |
| (0.375, 0.5, 0) | −0.6844 | −0.5920 | −0.5859 | 1.7456 | 1.8180 | 1.8186 |
| (0.25, −0.333, 0.5) | −0.5963 | −0.5743 | −0.5555 | 1.7461 | 1.7983 | 1.8342 |
| (0.5, 0.5, 0.25) | −0.6569 | −0.6140 | −0.5731 | 1.7468 | 1.7984 | 1.8274 |
| (0.5, 0.167, −0.25) | −0.6356 | −0.5280 | −0.5121 | 1.7476 | 1.7881 | 1.8214 |
| (0.5, 0.167, 0.5) | −0.6433 | −0.5357 | −0.5150 | 1.7479 | 1.7964 | 1.8296 |
| (0.25, −0.333, −0.25) | −0.5926 | −0.5808 | −0.5499 | 1.7486 | 1.8004 | 1.8128 |
| (0.375, −0.333, 0.25) | −0.6363 | −0.5712 | −0.5599 | 1.7486 | 1.7860 | 1.8329 |
| (0.5, 0.167, 0.25) | −0.6382 | −0.5432 | −0.5124 | 1.7488 | 1.7862 | 1.8169 |
| (0.375, 0.5, −0.25) | −0.6885 | −0.6029 | −0.5852 | 1.7499 | 1.8035 | 1.8310 |
| (0.25, 0.167, −0.25) | −0.6166 | −0.5193 | −0.4592 | 1.7505 | 1.7824 | 1.8045 |
| (0.375, 0.167, 0) | −0.6238 | −0.5365 | −0.5182 | 1.7511 | 1.7912 | 1.8030 |
| (0.5, 0, 0) | −0.5800 | −0.5234 | −0.4814 | 1.7516 | 1.7807 | 1.7943 |
| (0.375, 0.167, −0.25) | −0.6411 | −0.5293 | −0.5159 | 1.7521 | 1.7941 | 1.8107 |
| (0.25, 0.167, 0.5) | −0.6480 | −0.5126 | −0.4550 | 1.7526 | 1.7921 | 1.8142 |
| (0.5, 0.333, −0.25) | −0.6785 | −0.5697 | −0.5523 | 1.7565 | 1.7823 | 1.8291 |
| (0.25, −0.333, 0.25) | −0.6021 | −0.5704 | −0.5582 | 1.7570 | 1.7881 | 1.8256 |
| (0.5, 0, 0.25) | −0.5976 | −0.5240 | −0.4812 | 1.7580 | 1.7884 | 1.7962 |
| (0.5, 0.167, 0) | −0.6260 | −0.5346 | −0.5094 | 1.7580 | 1.7672 | 1.8143 |
| (0.375, 0, 0.5) | −0.6071 | −0.5124 | −0.4552 | 1.7583 | 1.7656 | 1.8160 |
| (0, 0.333, 0.5) | −0.6169 | −0.5704 | −0.3980 | 1.7585 | 1.7933 | 1.8261 |
| (0.125, −0.333, 0.5) | −0.6154 | −0.5778 | −0.4453 | 1.7594 | 1.8047 | 1.8185 |
| (0.125, −0.333, 0.25) | −0.5941 | −0.5800 | −0.4525 | 1.7600 | 1.7953 | 1.8163 |
| (0, 0.333, −0.25) | −0.5963 | −0.5827 | −0.4015 | 1.7615 | 1.7867 | 1.8133 |
| (0.25, −0.333, 0) | −0.5905 | −0.5761 | −0.5495 | 1.7620 | 1.7853 | 1.8126 |
| (0.375, 0.333, 0) | −0.6800 | −0.5691 | −0.5666 | 1.7639 | 1.7893 | 1.8140 |
| (0.375, 0.333, 0.25) | −0.6944 | −0.5644 | −0.5639 | 1.7639 | 1.8097 | 1.8246 |
| (0, 0.333, 0.25) | −0.6019 | −0.5997 | −0.4023 | 1.7643 | 1.7995 | 1.8085 |
| (0.375, 0.5, 0.25) | −0.6680 | −0.6003 | −0.5800 | 1.7654 | 1.8036 | 1.8286 |
| (0, 0.333, 0) | −0.6147 | −0.5757 | −0.4075 | 1.7666 | 1.7886 | 1.8006 |
| (0.375, 0.333, 0.5) | −0.6961 | −0.5731 | −0.5562 | 1.7675 | 1.8141 | 1.8283 |
| (0.125, 0.333, 0.5) | −0.6561 | −0.5686 | −0.4361 | 1.7682 | 1.7886 | 1.8118 |
| (0.375, 0.333, −0.25) | −0.6859 | −0.5792 | −0.5596 | 1.7689 | 1.7854 | 1.8190 |
| (0.375, 0.167, 0.25) | −0.6446 | −0.5323 | −0.5121 | 1.7690 | 1.7905 | 1.8087 |
| (0.125, −0.333, 0) | −0.5950 | −0.5740 | −0.4627 | 1.7691 | 1.7952 | 1.8037 |
| (0.125, 0.333, 0.25) | −0.6298 | −0.5936 | −0.4442 | 1.7694 | 1.7929 | 1.8011 |
| (0.125, −0.333, −0.25) | −0.5981 | −0.5932 | −0.4531 | 1.7695 | 1.8020 | 1.8085 |
| (0.375, 0.167, 0.5) | −0.6629 | −0.5243 | −0.5103 | 1.7698 | 1.7957 | 1.8142 |
| (0.25, 0.5, −0.25) | −0.6730 | −0.6082 | −0.5575 | 1.7707 | 1.7979 | 1.8331 |
| (0.375, 0.5, 0.5) | −0.6727 | −0.6104 | −0.5783 | 1.7723 | 1.7986 | 1.8354 |
| (0.125, 0.333, 0) | −0.6041 | −0.5966 | −0.4468 | 1.7729 | 1.7801 | 1.8002 |
| (0.125, 0.333, −0.25) | −0.6292 | −0.5805 | −0.4376 | 1.7730 | 1.7834 | 1.8064 |
| (0.25, 0.5, 0) | −0.6638 | −0.6187 | −0.5579 | 1.7739 | 1.8017 | 1.8225 |
| (0, 0.5, 0) | −0.6320 | −0.5873 | −0.4237 | 1.7745 | 1.7810 | 1.8107 |
| (0.5, 0.5, 0.5) | −0.6612 | −0.6157 | −0.5736 | 1.7748 | 1.7830 | 1.8404 |
| (0, 0.5, 0.5) | −0.6162 | −0.6114 | −0.4180 | 1.7770 | 1.7875 | 1.7997 |
| (0.125, 0.5, 0) | −0.6426 | −0.6161 | −0.4712 | 1.7771 | 1.7888 | 1.8122 |
| (0.25, 0.333, 0) | −0.6399 | −0.5878 | −0.5333 | 1.7777 | 1.7912 | 1.7970 |
| (0.25, 0.333, −0.25) | −0.6639 | −0.5695 | −0.5215 | 1.7779 | 1.7951 | 1.8012 |
| (0.5, 0, 0.5) | −0.6201 | −0.5247 | −0.4811 | 1.7780 | 1.7858 | 1.7948 |
| (0, 0.5, 0.25) | −0.6381 | −0.6028 | −0.4202 | 1.7786 | 1.7808 | 1.8059 |
| (0.25, 0.5, 0.5) | −0.6782 | −0.5968 | −0.5509 | 1.7788 | 1.8104 | 1.8310 |
| (0.125, 0.5, 0.25) | −0.6315 | −0.6249 | −0.4676 | 1.7802 | 1.7891 | 1.8142 |
| (0.25, 0.5, 0.25) | −0.6738 | −0.6082 | −0.5519 | 1.7816 | 1.8152 | 1.8219 |
| (0.125, 0.5, 0.5) | −0.6363 | −0.6125 | −0.4595 | 1.7819 | 1.7999 | 1.8039 |
| (0.125, 0.5, −0.25) | −0.6313 | −0.6307 | −0.4618 | 1.7823 | 1.7881 | 1.8165 |
| (0.25, 0.333, 0.5) | −0.7077 | −0.5610 | −0.5186 | 1.7853 | 1.7985 | 1.8067 |
| (0.25, 0.333, 0.25) | −0.6817 | −0.5810 | −0.5296 | 1.7874 | 1.7933 | 1.8058 |

BoltzTraP2 returned −0.3203 eV for the valence band's top and 1.6997 eV for the conduction band's bottom. Their difference is a gap of 2.020 eV, against 1.539 eV in the run that relaxed the cell, which had rVV10 and other settings, and no Hubbard term. The gap is left as it is, with no hybrid's correction.

A series can swing between its points, so 24 further k-points beside the edges were calculated and kept out of the fit:

| k | V1 calculated | V1 fitted | C1 calculated | C1 fitted |
| --- | --- | --- | --- | --- |
| (0.012, −0.005, 0.011) | −0.3289 | −0.3289 | 1.7233 | 1.7233 |
| (−0.013, 0.026, −0.028) | −0.3308 | −0.3307 | 1.7233 | 1.7234 |
| (−0.036, 0.016, 0.071) | −0.3330 | −0.3330 | 1.7241 | 1.7240 |
| (−0.095, 0.068, −0.057) | −0.3651 | −0.3655 | 1.7171 | 1.7177 |
| (0.012, −0.005, 0.261) | −0.3236 | −0.3236 | 1.7085 | 1.7086 |
| (−0.013, 0.026, 0.222) | −0.3270 | −0.3271 | 1.7149 | 1.7148 |
| (−0.036, 0.016, 0.321) | −0.3266 | −0.3266 | 1.7101 | 1.7099 |
| (−0.095, 0.068, 0.193) | −0.3640 | −0.3632 | 1.7292 | 1.7290 |
| (0.012, −0.005, −0.489) | −0.3208 | −0.3207 | 1.6999 | 1.6999 |
| (−0.013, 0.026, 0.472) | −0.3223 | −0.3222 | 1.7008 | 1.7007 |
| (−0.036, 0.016, −0.429) | −0.3240 | −0.3240 | 1.7001 | 1.7001 |
| (−0.095, 0.068, 0.443) | −0.3524 | −0.3521 | 1.7107 | 1.7107 |
| (0.137, −0.005, 0.011) | −0.3630 | −0.3632 | 1.7126 | 1.7127 |
| (0.112, 0.026, −0.028) | −0.3530 | −0.3521 | 1.7171 | 1.7171 |
| (0.089, 0.016, 0.071) | −0.3432 | −0.3428 | 1.7129 | 1.7123 |
| (0.03, 0.068, −0.057) | −0.3377 | −0.3372 | 1.7266 | 1.7263 |
| (0.137, −0.005, 0.261) | −0.3563 | −0.3565 | 1.7031 | 1.7032 |
| (0.112, 0.026, 0.222) | −0.3472 | −0.3466 | 1.7049 | 1.7044 |
| (0.089, 0.016, 0.321) | −0.3367 | −0.3364 | 1.7018 | 1.7017 |
| (0.03, 0.068, 0.193) | −0.3341 | −0.3336 | 1.7148 | 1.7146 |
| (0.137, −0.005, −0.489) | −0.3552 | −0.3552 | 1.7094 | 1.7096 |
| (0.112, 0.026, 0.472) | −0.3440 | −0.3438 | 1.7051 | 1.7051 |
| (0.089, 0.016, −0.429) | −0.3365 | −0.3364 | 1.7083 | 1.7084 |
| (0.03, 0.068, 0.443) | −0.3288 | −0.3286 | 1.7041 | 1.7041 |

Over all the bands, weighted by how near each level is to its edge, the root mean square miss is 0.9 meV. The series doesn't overshoot the calculated edges.

### Valleys and band edges

A valley is a minimum of a band's distance from the gap. Minima with a barrier of under 15 meV between them count as one valley, which is placed at a point of symmetry if it holds one, and its depth is that of its lowest point. These lie within 0.3 eV of their edge. Copies are those that symmetry makes, less any that are joined in that way, and more copies or bands hold more carriers at the same energy. Each band here holds one electron to a cell, since the two spins are counted apart.

| Carriers | k | Depth (eV) | Copies | Bands |
| --- | --- | --- | --- | --- |
| holes | (0, 0, 0.5) | 0.000 | 1 | 1 |
| holes | (0, 0, 0.5) | 0.116 | 1 | 1 |
| holes | (0, 0, 0) | 0.167 | 1 | 1 |
| holes | (0, 0, 0) | 0.204 | 1 | 1 |
| holes | (0, 0, 0) | 0.236 | 1 | 1 |
| electrons | (0, 0, 0.5) | 0.000 | 1 | 1 |
| electrons | (0.217, −0.05, −0.444) | 0.040 | 2 | 1 |
| electrons | (0.5, 0, 0) | 0.090 | 1 | 1 |
| electrons | (0.217, 0.333, −0.111) | 0.108 | 2 | 1 |
| electrons | (0.5, 0, 0) | 0.132 | 1 | 1 |
| electrons | (0, 0, 0.5) | 0.144 | 1 | 1 |
| electrons | (−0.483, −0.15, 0.194) | 0.157 | 2 | 1 |
| electrons | (0, 0, 0) | 0.172 | 1 | 1 |
| electrons | (0.5, 0, 0.5) | 0.206 | 1 | 1 |
| electrons | (0.5, 0.5, 0.5) | 0.263 | 1 | 1 |

The highest valence band is 0.30 eV wide among the calculated points, and the lowest conduction band 0.09 eV.

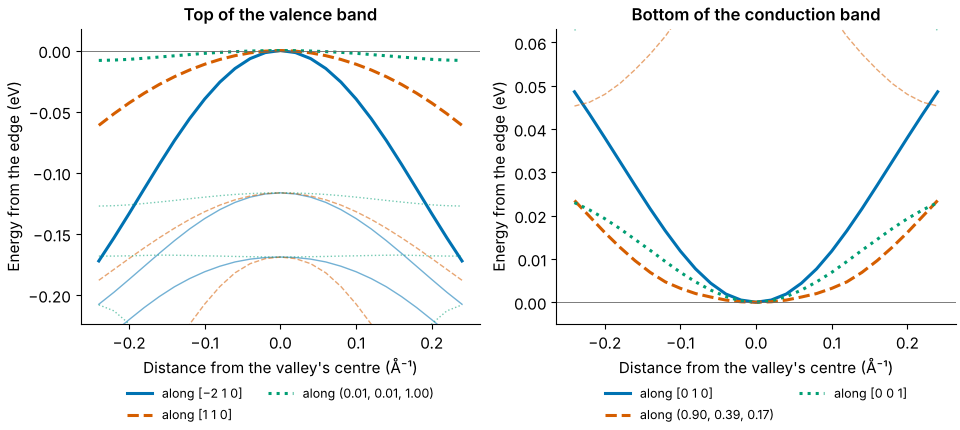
The interpolated bands of Li4Fe2SnBr14 (S212) near each edge, in r²SCAN+U, along the three principal axes of that side's conductivity. Thick lines are the band at the edge, and thin ones any of the next three that come into view. The two panels have their own scales.

The band at the holes' edge, in eV from that edge, through k = (0, 0, 0.5):

| Distance (Å⁻¹) | Along [−2 1 0] | Along [1 1 0] | Along (0.01, 0.01, 1.00) |
| --- | --- | --- | --- |
| −0.24 | −0.1721 | −0.0612 | −0.0081 |
| −0.22 | −0.1532 | −0.0517 | −0.0078 |
| −0.20 | −0.1334 | −0.0429 | −0.0072 |
| −0.18 | −0.1131 | −0.0349 | −0.0063 |
| −0.16 | −0.0930 | −0.0277 | −0.0053 |
| −0.14 | −0.0736 | −0.0214 | −0.0043 |
| −0.12 | −0.0557 | −0.0159 | −0.0033 |
| −0.10 | −0.0396 | −0.0112 | −0.0023 |
| −0.08 | −0.0258 | −0.0073 | −0.0015 |
| −0.06 | −0.0147 | −0.0042 | −0.0009 |
| −0.04 | −0.0066 | −0.0019 | −0.0004 |
| −0.02 | −0.0017 | −0.0005 | −0.0001 |
| 0.00 | 0.0000 | 0.0000 | 0.0000 |
| 0.02 | −0.0017 | −0.0005 | −0.0001 |
| 0.04 | −0.0066 | −0.0019 | −0.0004 |
| 0.06 | −0.0147 | −0.0042 | −0.0009 |
| 0.08 | −0.0258 | −0.0073 | −0.0015 |
| 0.10 | −0.0396 | −0.0112 | −0.0023 |
| 0.12 | −0.0557 | −0.0159 | −0.0033 |
| 0.14 | −0.0736 | −0.0214 | −0.0043 |
| 0.16 | −0.0930 | −0.0277 | −0.0053 |
| 0.18 | −0.1131 | −0.0349 | −0.0063 |
| 0.20 | −0.1334 | −0.0429 | −0.0072 |
| 0.22 | −0.1532 | −0.0517 | −0.0078 |
| 0.24 | −0.1721 | −0.0612 | −0.0081 |

Its rise is its mean move away from the gap at ±0.04 Å⁻¹, and a parabola has m/mₑ = 3.81 eV Å² × k² over that rise. These masses are the fitted series' at this one point, and the next section's average over all the warm carriers. A rise that is smaller than the fit's miss of 0.9 meV gives only a rough one.

| Along | Rise (meV) | Mass (mₑ) |
| --- | --- | --- |
| [−2 1 0] | 6.60 | 0.92 |
| [1 1 0] | 1.90 | 3.2 |
| (0.01, 0.01, 1.00) | 0.40 | 15 |

The band at the electrons' edge, in eV from that edge, through k = (0, 0, 0.5):

| Distance (Å⁻¹) | Along [0 1 0] | Along (0.90, 0.39, 0.17) | Along [0 0 1] |
| --- | --- | --- | --- |
| −0.24 | 0.0486 | 0.0235 | 0.0230 |
| −0.22 | 0.0434 | 0.0198 | 0.0213 |
| −0.20 | 0.0380 | 0.0161 | 0.0193 |
| −0.18 | 0.0325 | 0.0127 | 0.0170 |
| −0.16 | 0.0270 | 0.0096 | 0.0145 |
| −0.14 | 0.0216 | 0.0069 | 0.0120 |
| −0.12 | 0.0165 | 0.0047 | 0.0094 |
| −0.10 | 0.0118 | 0.0032 | 0.0069 |
| −0.08 | 0.0077 | 0.0020 | 0.0047 |
| −0.06 | 0.0044 | 0.0012 | 0.0028 |
| −0.04 | 0.0019 | 0.0005 | 0.0013 |
| −0.02 | 0.0005 | 0.0001 | 0.0003 |
| 0.00 | 0.0000 | 0.0000 | 0.0000 |
| 0.02 | 0.0005 | 0.0001 | 0.0003 |
| 0.04 | 0.0019 | 0.0005 | 0.0013 |
| 0.06 | 0.0044 | 0.0012 | 0.0028 |
| 0.08 | 0.0077 | 0.0020 | 0.0047 |
| 0.10 | 0.0118 | 0.0032 | 0.0069 |
| 0.12 | 0.0165 | 0.0047 | 0.0094 |
| 0.14 | 0.0216 | 0.0069 | 0.0120 |
| 0.16 | 0.0270 | 0.0096 | 0.0145 |
| 0.18 | 0.0325 | 0.0127 | 0.0170 |
| 0.20 | 0.0380 | 0.0161 | 0.0193 |
| 0.22 | 0.0434 | 0.0198 | 0.0213 |
| 0.24 | 0.0486 | 0.0235 | 0.0230 |

Its rises and masses are found in the same way. A rise that is smaller than the fit's miss gives only a rough mass.

| Along | Rise (meV) | Mass (mₑ) |
| --- | --- | --- |
| [0 1 0] | 1.90 | 3.2 |
| (0.90, 0.39, 0.17) | 0.50 | 12 |
| [0 0 1] | 1.30 | 4.7 |

### Effective masses

The mass that counts for conduction averages over every valley and band that the carriers occupy. With one time τ between collisions, σ = ne²τ/m, so the calculated σ/τ and n give the tensor 1/m without any knowledge of τ.

For holes at 300 K, BoltzTraP2 returned these densities and conductivities, with σ/τ in 10¹⁶ S/(m s):

| Fermi level into the band (eV) | Holes per cm³ | xx | xy | xz | yy | yz | zz |
| --- | --- | --- | --- | --- | --- | --- | --- |
| −0.230 | 1.09×10¹⁶ | 0.0207 | −0.0064 | −0.0001 | 0.0103 | 0.0000 | 0.0004 |
| −0.210 | 2.37×10¹⁶ | 0.0449 | −0.0139 | −0.0002 | 0.0223 | −0.0001 | 0.0010 |
| −0.190 | 5.13×10¹⁶ | 0.0973 | −0.0300 | −0.0005 | 0.0482 | −0.0001 | 0.0021 |
| −0.170 | 1.11×10¹⁷ | 0.2108 | −0.0651 | −0.0011 | 0.1046 | −0.0003 | 0.0046 |
| −0.150 | 2.41×10¹⁷ | 0.4566 | −0.1409 | −0.0024 | 0.2265 | −0.0005 | 0.0100 |
| −0.130 | 5.22×10¹⁷ | 0.9882 | −0.3048 | −0.0051 | 0.4901 | −0.0012 | 0.0215 |
| −0.110 | 1.13×10¹⁸ | 2.1347 | −0.6579 | −0.0111 | 1.0584 | −0.0025 | 0.0465 |
| −0.090 | 2.43×10¹⁸ | 4.5932 | −1.4132 | −0.0239 | 2.2761 | −0.0054 | 0.0999 |
| −0.070 | 5.20×10¹⁸ | 9.8013 | −3.0043 | −0.0514 | 4.8514 | −0.0114 | 0.2125 |
| −0.050 | 1.10×10¹⁹ | 20.5626 | −6.2532 | −0.1092 | 10.1538 | −0.0231 | 0.4426 |
| −0.030 | 2.25×10¹⁹ | 41.7509 | −12.4935 | −0.2269 | 20.5202 | −0.0445 | 0.8870 |
| −0.010 | 4.41×10¹⁹ | 80.1117 | −23.2386 | −0.4512 | 39.0377 | −0.0789 | 1.6664 |
| +0.010 | 8.09×10¹⁹ | 141.5120 | −38.8533 | −0.8329 | 68.0071 | −0.1295 | 2.8636 |

Between those rows, the 1.0×10¹⁷ holes per cm³ of a net doping of 10¹⁷ have this σ/τ, in the same unit:

```
    0.1896    -0.0585    -0.0010
   -0.0585     0.0940    -0.0002
   -0.0010    -0.0002     0.0041
```

Dividing by ne²/mₑ = 0.2818, also in that unit, gives 1/m in 1/mₑ:

```
    0.673    -0.208    -0.003
   -0.208     0.334    -0.001
   -0.003    -0.001     0.015
```

Its principal masses are 1.3 along [2 −1 0], 4.3 along [1 1 0] and over 30 along (0.01, 0.01, 1.00). The conductivity mass of grains side by side is their harmonic mean, 2.94 mₑ. The Fermi level lies 0.173 eV from the edge, inside the gap, where one parabolic band of free electrons would hold 3.14×10¹⁶ per cm³. The density-of-states mass is therefore (1.00×10¹⁷/3.14×10¹⁶)^(2/3) = 2.16 mₑ.

With four different tenths of the k-points left out of the fit, though never the two at the edges, the conductivity mass is 2.931, 2.929, 2.935 and 2.929. Its largest change, 0.0096 mₑ, is taken as the error from the sampling.

For electrons at 300 K, BoltzTraP2 returned these densities and conductivities, with σ/τ in 10¹⁶ S/(m s):

| Fermi level into the band (eV) | Electrons per cm³ | xx | xy | xz | yy | yz | zz |
| --- | --- | --- | --- | --- | --- | --- | --- |
| −0.270 | 1.30×10¹⁶ | 0.0024 | −0.0006 | 0.0000 | 0.0034 | 0.0001 | 0.0017 |
| −0.250 | 2.83×10¹⁶ | 0.0051 | −0.0013 | 0.0000 | 0.0075 | 0.0003 | 0.0037 |
| −0.230 | 6.13×10¹⁶ | 0.0112 | −0.0028 | 0.0000 | 0.0162 | 0.0007 | 0.0081 |
| −0.210 | 1.33×10¹⁷ | 0.0242 | −0.0061 | 0.0001 | 0.0351 | 0.0015 | 0.0175 |
| −0.190 | 2.88×10¹⁷ | 0.0524 | −0.0133 | 0.0002 | 0.0760 | 0.0033 | 0.0379 |
| −0.170 | 6.24×10¹⁷ | 0.1136 | −0.0288 | 0.0005 | 0.1647 | 0.0071 | 0.0821 |
| −0.150 | 1.35×10¹⁸ | 0.2461 | −0.0623 | 0.0011 | 0.3566 | 0.0154 | 0.1778 |
| −0.130 | 2.93×10¹⁸ | 0.5326 | −0.1346 | 0.0022 | 0.7717 | 0.0334 | 0.3847 |
| −0.110 | 6.33×10¹⁸ | 1.1503 | −0.2900 | 0.0041 | 1.6665 | 0.0722 | 0.8306 |
| −0.090 | 1.37×10¹⁹ | 2.4744 | −0.6207 | 0.0063 | 3.5833 | 0.1559 | 1.7851 |
| −0.070 | 2.93×10¹⁹ | 5.2763 | −1.3097 | 0.0022 | 7.6348 | 0.3346 | 3.7999 |
| −0.050 | 6.23×10¹⁹ | 11.0508 | −2.6842 | −0.0430 | 15.9643 | 0.7105 | 7.9313 |

Between those rows, the 1.0×10¹⁷ electrons per cm³ of a net doping of 10¹⁷ have this σ/τ, in the same unit:

```
    0.018206    -0.004609     0.000081
   -0.004609     0.026386     0.001140
    0.000081     0.001140     0.013156
```

Dividing by ne²/mₑ = 0.2818, also in that unit, gives 1/m in 1/mₑ:

```
    0.06461    -0.01636     0.00029
   -0.01636     0.09364     0.00405
    0.00029     0.00405     0.04669
```

Its principal masses are 9.9 along [0 1 0], 17 along (0.90, 0.39, 0.17) and 22 along [0 0 1]. The conductivity mass of grains side by side is their harmonic mean, 14.6 mₑ. The Fermi level lies 0.217 eV from the edge, inside the gap, where one parabolic band of free electrons would hold 5.59×10¹⁵ per cm³. The density-of-states mass is therefore (1.00×10¹⁷/5.59×10¹⁵)^(2/3) = 6.84 mₑ.

With four different tenths of the k-points left out of the fit, though never the two at the edges, the conductivity mass is 14.82, 15.40, 15.05 and 14.67. Its largest change, 0.76 mₑ, is taken as the error from the sampling. BoltzTraP2's four fits and sums, for both carriers, took 24 s on 4 CPUs (AMD EPYC).

Hotter carriers reach further from the edge, where a band is no longer a parabola and other valleys begin:

| Carriers | T (K) | Lightest | Middle | Heaviest | Conductivity mass | Density-of-states mass |
| --- | --- | --- | --- | --- | --- | --- |
| holes | 300 | 1.30 | 4.25 | over 30 | 2.94 | 2.16 |
| holes | 600 | 2.19 | 5.58 | over 30 | 4.62 | 2.35 |
| holes | 900 | 3.50 | 7.44 | over 30 | 6.79 | 2.64 |
| electrons | 300 | 9.88 | 17.4 | 21.7 | 14.6 | 6.84 |
| electrons | 600 | 22.4 | over 30 | over 30 | over 30 | 7.61 |
| electrons | 900 | over 30 | over 30 | over 30 | over 30 | 7.64 |

### Polarons

A carrier in a polar crystal polarises the ions round it, and drags that cloud along. The coupling comes from the gap between the electronic permittivity ε∞ and the static one ε₀, which were calculated with the infrared response:

```
    3.621    -0.040    -0.011
   -0.040     3.262    -0.110
   -0.011    -0.110     3.623
```

```
    8.411    -0.301    -0.284
   -0.301     4.200    -0.630
   -0.284    -0.630     7.711
```

For long waves along x, y and z the longitudinal modes are the zeros of ε(ω), and each contributes a part of 1/ε∞ − 1/ε₀, here divided by three for the mean over the directions. The strongest are:

| Wave along | Energy (meV) | Frequency (THz) | Part of 1/ε∞ − 1/ε₀ |
| --- | --- | --- | --- |
| x | 37.6 | 9.09 | 0.0175 |
| z | 36.1 | 8.73 | 0.0114 |
| y | 40.6 | 9.82 | 0.0112 |
| z | 40.4 | 9.78 | 0.0107 |
| z | 33.2 | 8.03 | 0.0087 |
| z | 34.8 | 8.41 | 0.0077 |
| x | 20.2 | 4.87 | 0.0059 |
| x | 32.3 | 7.82 | 0.0059 |
| x | 39.8 | 9.64 | 0.0039 |
| y | 36.6 | 8.85 | 0.0038 |
| x | 25.4 | 6.14 | 0.0036 |
| x | 28.7 | 6.95 | 0.0031 |
| x | 27.1 | 6.55 | 0.0022 |
| x | 34.5 | 8.35 | 0.0022 |
| x | 29.3 | 7.09 | 0.0021 |
| z | 39.0 | 9.44 | 0.0019 |
| z | 25.1 | 6.06 | 0.0015 |
| y | 31.3 | 7.56 | 0.0014 |
| x | 38.8 | 9.37 | 0.0014 |
| x | 14.2 | 3.43 | 0.0013 |
| x | 24.8 | 5.99 | 0.0011 |
| z | 14.5 | 3.52 | 0.0011 |
| y | 28.1 | 6.80 | 0.0009 |
| z | 27.2 | 6.58 | 0.0009 |
| z | 24.8 | 6.00 | 0.0009 |
| y | 26.7 | 6.44 | 0.0008 |
| y | 3.5 | 0.85 | 0.0008 |
| z | 30.8 | 7.45 | 0.0007 |
| y | 39.5 | 9.54 | 0.0007 |
| z | 28.8 | 6.95 | 0.0006 |

All of them add up to 0.1240. They are replaced by the one phonon that a slow carrier would absorb as often, which is 29.2 meV at 300 K.

For holes, with their conductivity mass at 300 K, Fröhlich's coupling is α = (1/ε∞ − 1/ε₀) √(m Ry/ħω) = 0.1240 × √(2.94 × 13.606/0.0292) = 4.59. Feynman's model ties the carrier by a spring to a second particle that stands for the cloud, and chooses its two frequencies v and w, in units of ω, to make the energy least. At 0 K they are 3.86 and 2.24, which binds the polaron by 144 meV. At 300 K the free energy is least for 8.62 and 4.66. The length √(ħ/mω) is 9.4 Å, so the radius is 9.4 × √(3v/(2(v² − w²))) = 4.7 Å. That is under 5 Å, no more than a few bonds, so the continuum fails: its binding isn't to be believed, and its mass and mobility aren't given. Such a carrier is likely to trap itself on one site and move by hopping.

For electrons, with their conductivity mass at 300 K, Fröhlich's coupling is α = (1/ε∞ − 1/ε₀) √(m Ry/ħω) = 0.1240 × √(14.6 × 13.606/0.0292) = 10.24. Feynman's model ties the carrier by a spring to a second particle that stands for the cloud, and chooses its two frequencies v and w, in units of ω, to make the energy least. At 0 K they are 13.16 and 1.20, which binds the polaron by 409 meV. At 300 K the free energy is least for 18.02 and 2.65. The length √(ħ/mω) is 4.2 Å, so the radius is 4.2 × √(3v/(2(v² − w²))) = 1.2 Å. That is under 5 Å, no more than a few bonds, so the continuum fails: its binding isn't to be believed, and its mass and mobility aren't given. Such a carrier is likely to trap itself on one site and move by hopping.

| Carriers | T (K) | Phonon (meV) | α | v | w | Radius (Å) |
| --- | --- | --- | --- | --- | --- | --- |
| holes | 300 | 29.2 | 4.59 | 8.62 | 4.66 | 4.7 |
| holes | 600 | 29.3 | 4.58 | 14.75 | 9.69 | 4.0 |
| holes | 900 | 29.3 | 4.58 | 20.93 | 14.99 | 3.6 |
| electrons | 300 | 29.2 | 10.24 | 18.02 | 2.65 | 1.2 |
| electrons | 600 | 29.3 | 10.22 | 23.11 | 6.67 | 1.1 |
| electrons | 900 | 29.3 | 10.22 | 29.11 | 11.44 | 1.0 |

The model takes one round, parabolic band, with its mass at 300 K in every row, and one phonon, and leaves out the short-range pull of the lattice, which can trap a carrier even where the radius is large.

### The undoped crystal, and its dopants

A band holds carriers as N = 2(m kT/2πħ²)^(3/2) levels at its edge would, with m the density-of-states mass above. Heat then excites nᵢ = √(N_c N_v) exp(−E_g/2kT) of each kind. The gap is 2.020 eV, as these bands have it, and is kept at its value for atoms at rest.

| T (K) | N_c (per cm³) | N_v (per cm³) | E_g/2kT | nᵢ (per cm³) | Fermi level above the valence top (eV) |
| --- | --- | --- | --- | --- | --- |
| 300 | 4.49×10²⁰ | 7.98×10¹⁹ | 39.07 | 2040 | 0.988 |
| 600 | 1.49×10²¹ | 2.56×10²⁰ | 19.53 | 2.03×10¹² | 0.965 |
| 900 | 2.75×10²¹ | 5.59×10²⁰ | 13.02 | 2.74×10¹⁵ | 0.948 |

A singly charged acceptor that kept the band's shape would hold one of its holes as a hydrogen atom does. With the mean static permittivity of 6.774, it is bound by 13.606 eV × 2.94/6.774² = 871 meV, at a radius of 0.529 Å × 6.774/2.94 = 1.2 Å. That is under 5 Å, too small for this picture, so the real level depends on the dopant and is likely to be deep.

A singly charged donor that kept the band's shape would hold one of its electrons as a hydrogen atom does. With the mean static permittivity of 6.774, it is bound by 13.606 eV × 14.6/6.774² = 4340 meV, at a radius of 0.529 Å × 6.774/14.6 = 0.24 Å. That is under 5 Å, too small for this picture, so the real level depends on the dopant and is likely to be deep.

Doping fills the band, which moves the absorption edge up once the Fermi level is inside it, and the free carriers reflect light below their plasma energy ħ√((σ/τ)/(ε_vac ε∞)), where ε_vac is the vacuum's permittivity. Carriers with a mass over 3 are left out. With a mean ε∞ of 3.50, at 300 K:

| Carriers | Per cm³ | Fermi level into the band (eV) | Mean σ/τ (10¹⁶ S/(m s)) | Plasma energy (eV) |
| --- | --- | --- | --- | --- |
| holes | 10¹⁸ | −0.113 | 0.958 | 0.0116 |
| holes | 10¹⁹ | −0.052 | 9.48 | 0.0364 |
| holes | 10²⁰ | +0.018 | 85.6 | 0.109 |
| holes | 10²¹ | +0.145 | 453 | 0.252 |

### Limits

A mass's error bar is its largest change when a tenth of the k-points is left out of the fit. That covers the sampling alone, and not the functional or the model. Along [1 1 0] and (0.01, 0.01, 1.00) the holes' mass is over 3, so their motion that way would be by hopping, and band transport's values along it aren't to be believed. Two of the electrons' bands meet within 0.1 eV of the edge. The series rounds such a crossing, which can move the mass by more than its error bar. Spin–orbit coupling is left out of S212, though heavy elements make up much of a band edge in the run that relaxed the cell, so that side's mass is uncertain. Any open shell's filling is the one in which the run settled, and wasn't compared with others. No Boltzmann mobility is given. Moments that heat has disordered would scatter the carriers and change their bands, which this calculation leaves out. Whether the crystal can be doped is a question for its defects.

## Thermoelectric transport in Li4Fe2SnBr14 (S212)

The bands are VASP's, in r²SCAN, with a Hubbard U where the polymorph has one.

The values are those of state S212, which stands for the polymorph. The bands, and any rates of scattering, are those of the calculation of the carriers.

### From the bands alone

The Seebeck coefficient S is the mean entropy that a carrier takes with it, over its charge. It depends on how the time between collisions changes with energy, and not on its size, so with few carriers, all of one kind, the bands nearly settle it. Rigid bands are filled to each doping. Two simple models show how much it hangs on the scattering: one time for all carriers, and a rate in proportion to the density of states, as sound waves give. σ/τ is the conductivity for each second of that one time. A mean S is tr(σS)/tr σ, in which each direction counts by its conductivity, so off-diagonal terms can put it outside the three entries shown. The second model's rate can turn the sign of S, which is that model's doing and no prediction. Where heat excites about as many carriers as the doping gives, electrons and holes cancel in S, which then hangs on the gap and on the ratio of their times.

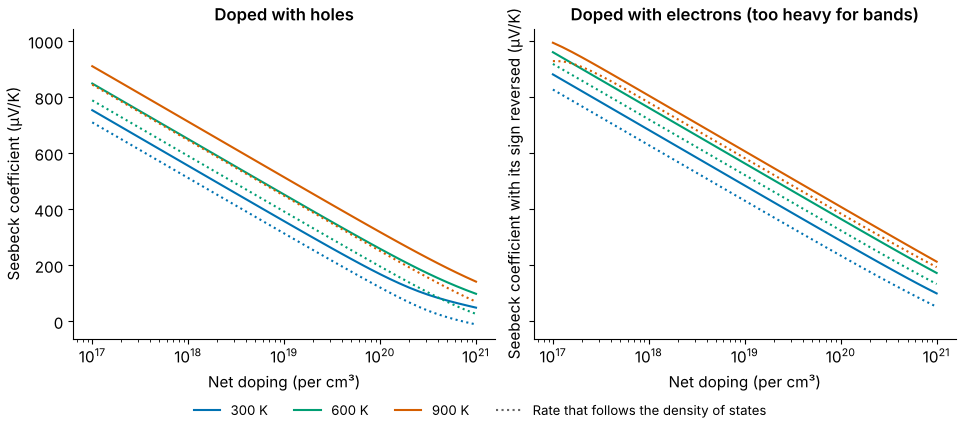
The Seebeck coefficient of Li4Fe2SnBr14 (S212) from its bands alone, for grains side by side. Solid lines give every carrier the same time between collisions, and dotted ones a rate of scattering in proportion to the density of states. Where the carriers are too heavy for bands, the values are only formal.

With holes, BoltzTraP2's sums give the following, with S in μV/K:

| T (K) | Net doping per cm³ | Fermi level into the band (eV) | S xx | S yy | S zz | Mean S | Mean S in the second model | σ/τ (S/(m s)) |
| --- | --- | --- | --- | --- | --- | --- | --- | --- |
| 300 | 10¹⁷ | −0.173 | +764 | +756 | +743 | +753 | +710 | 9.59×10¹⁴ |
| 300 | 3×10¹⁷ | −0.144 | +669 | +662 | +649 | +659 | +615 | 2.88×10¹⁵ |
| 300 | 10¹⁸ | −0.113 | +565 | +558 | +546 | +555 | +512 | 9.58×10¹⁵ |
| 300 | 3×10¹⁸ | −0.084 | +471 | +464 | +452 | +461 | +417 | 2.87×10¹⁶ |
| 300 | 10¹⁹ | −0.052 | +368 | +361 | +350 | +357 | +314 | 9.48×10¹⁶ |
| 300 | 3×10¹⁹ | −0.022 | +274 | +268 | +260 | +265 | +220 | 2.78×10¹⁷ |
| 300 | 10²⁰ | +0.018 | +176 | +173 | +173 | +168 | +121 | 8.56×10¹⁷ |
| 300 | 3×10²⁰ | +0.067 | +97 | +111 | +132 | +98 | +41 | 2.10×10¹⁸ |
| 300 | 10²¹ | +0.145 | +20 | +82 | +203 | +49 | −11 | 4.53×10¹⁸ |
| 600 | 10¹⁷ | −0.406 | +838 | +869 | +991 | +849 | +788 | 6.10×10¹⁴ |
| 600 | 3×10¹⁷ | −0.349 | +743 | +775 | +898 | +754 | +694 | 1.83×10¹⁵ |
| 600 | 10¹⁸ | −0.287 | +639 | +671 | +795 | +650 | +590 | 6.10×10¹⁵ |
| 600 | 3×10¹⁸ | −0.230 | +545 | +576 | +700 | +556 | +495 | 1.83×10¹⁶ |
| 600 | 10¹⁹ | −0.167 | +441 | +473 | +598 | +452 | +392 | 6.06×10¹⁶ |
| 600 | 3×10¹⁹ | −0.109 | +347 | +380 | +506 | +359 | +298 | 1.79×10¹⁷ |
| 600 | 10²⁰ | −0.043 | +245 | +281 | +413 | +259 | +196 | 5.71×10¹⁷ |
| 600 | 3×10²⁰ | +0.025 | +155 | +199 | +340 | +174 | +107 | 1.52×10¹⁸ |
| 600 | 10²¹ | +0.117 | +66 | +121 | +261 | +98 | +27 | 3.70×10¹⁸ |
| 900 | 10¹⁷ | −0.669 | +888 | +930 | +1065 | +910 | +844 | 4.15×10¹⁴ |
| 900 | 3×10¹⁷ | −0.584 | +793 | +836 | +972 | +816 | +750 | 1.24×10¹⁵ |
| 900 | 10¹⁸ | −0.491 | +690 | +732 | +869 | +712 | +646 | 4.15×10¹⁵ |
| 900 | 3×10¹⁸ | −0.405 | +595 | +637 | +774 | +618 | +552 | 1.24×10¹⁶ |
| 900 | 10¹⁹ | −0.312 | +491 | +534 | +671 | +514 | +448 | 4.13×10¹⁶ |
| 900 | 3×10¹⁹ | −0.226 | +397 | +440 | +576 | +420 | +354 | 1.23×10¹⁷ |
| 900 | 10²⁰ | −0.130 | +294 | +338 | +474 | +318 | +251 | 3.99×10¹⁷ |
| 900 | 3×10²⁰ | −0.038 | +203 | +248 | +380 | +229 | +160 | 1.11×10¹⁸ |
| 900 | 10²¹ | +0.078 | +110 | +156 | +275 | +142 | +70 | 3.00×10¹⁸ |

With four different tenths of the k-points left out of the fit, the mean S at 300 K and 10¹⁹ holes per cm³ is +356.9, +356.9, +357.2 and +357.3.

With electrons, which are too heavy for band transport, so that these are formal values, BoltzTraP2's sums give the following, with S in μV/K:

| T (K) | Net doping per cm³ | Fermi level into the band (eV) | S xx | S yy | S zz | Mean S | Mean S in the second model | σ/τ (S/(m s)) |
| --- | --- | --- | --- | --- | --- | --- | --- | --- |
| 300 | 10¹⁷ | −0.217 | −887 | −880 | −884 | −881 | −827 | 1.92×10¹⁴ |
| 300 | 3×10¹⁷ | −0.189 | −793 | −785 | −789 | −786 | −732 | 5.77×10¹⁴ |
| 300 | 10¹⁸ | −0.158 | −689 | −682 | −686 | −683 | −629 | 1.92×10¹⁵ |
| 300 | 3×10¹⁸ | −0.129 | −594 | −587 | −591 | −588 | −534 | 5.77×10¹⁵ |
| 300 | 10¹⁹ | −0.098 | −490 | −483 | −487 | −485 | −430 | 1.92×10¹⁶ |
| 300 | 3×10¹⁹ | −0.069 | −396 | −389 | −393 | −390 | −336 | 5.69×10¹⁶ |
| 300 | 10²⁰ | −0.037 | −292 | −285 | −292 | −287 | −234 | 1.84×10¹⁷ |
| 300 | 3×10²⁰ | −0.006 | −199 | −192 | −203 | −195 | −144 | 5.02×10¹⁷ |
| 300 | 10²¹ | +0.035 | −100 | −92 | −117 | −100 | −52 | 1.25×10¹⁸ |
| 600 | 10¹⁷ | −0.497 | −966 | −955 | −966 | −960 | −918 | 9.15×10¹³ |
| 600 | 3×10¹⁷ | −0.440 | −871 | −860 | −871 | −866 | −824 | 2.75×10¹⁴ |
| 600 | 10¹⁸ | −0.378 | −768 | −757 | −767 | −762 | −721 | 9.15×10¹⁴ |
| 600 | 3×10¹⁸ | −0.321 | −673 | −662 | −672 | −667 | −626 | 2.74×10¹⁵ |
| 600 | 10¹⁹ | −0.259 | −569 | −558 | −569 | −564 | −522 | 9.13×10¹⁵ |
| 600 | 3×10¹⁹ | −0.202 | −475 | −464 | −474 | −469 | −428 | 2.73×10¹⁶ |
| 600 | 10²⁰ | −0.139 | −371 | −360 | −371 | −366 | −324 | 8.95×10¹⁶ |
| 600 | 3×10²⁰ | −0.080 | −278 | −267 | −277 | −272 | −231 | 2.57×10¹⁷ |
| 600 | 10²¹ | −0.010 | −179 | −167 | −177 | −173 | −133 | 7.44×10¹⁷ |
| 900 | 10¹⁷ | −0.793 | −992 | −992 | −1001 | −994 | −928 | 6.05×10¹³ |
| 900 | 3×10¹⁷ | −0.708 | −915 | −905 | −907 | −908 | −880 | 1.81×10¹⁴ |
| 900 | 10¹⁸ | −0.614 | −813 | −801 | −803 | −805 | −781 | 6.03×10¹⁴ |
| 900 | 3×10¹⁸ | −0.529 | −718 | −707 | −709 | −711 | −686 | 1.81×10¹⁵ |
| 900 | 10¹⁹ | −0.436 | −614 | −603 | −605 | −607 | −582 | 6.02×10¹⁵ |
| 900 | 3×10¹⁹ | −0.350 | −520 | −508 | −510 | −512 | −488 | 1.80×10¹⁶ |
| 900 | 10²⁰ | −0.256 | −416 | −405 | −407 | −409 | −385 | 5.95×10¹⁶ |
| 900 | 3×10²⁰ | −0.169 | −322 | −311 | −312 | −315 | −291 | 1.74×10¹⁷ |
| 900 | 10²¹ | −0.069 | −221 | −209 | −209 | −213 | −193 | 5.32×10¹⁷ |

With four different tenths of the k-points left out of the fit, the mean S at 300 K and 10¹⁹ electrons per cm³ is −484.4, −483.9, −483.5 and −484.1.

### Limits

The error bar on a Seebeck coefficient from the bands alone is its largest change when a tenth of the k-points is left out of the fit. That covers the sampling alone, and not the functional or the model. Along [1 1 0] and (0.01, 0.01, 1.00) the holes' mass is over 3, so their motion that way would be by hopping, and band transport's values along it aren't to be believed. Two of the electrons' bands meet within 0.1 eV of the edge. The series rounds such a crossing, which can move the mass by more than its error bar. Spin–orbit coupling is left out of S212, though heavy elements make up much of a band edge in the run that relaxed the cell, so that side's mass is uncertain. U − J is 2.2 eV on Fe d, as fixed by matching HSE06's moment in this compound. The moments were started parallel, which needn't be the lowest order, and the cell ended with 10.0 μB. That state is kept at every temperature. That parts the two spins' edges by 116 meV for holes and 172 meV for electrons. Once heat disorders the moments both spins would count alike, which can double a band's effective density of states and add up to (k/e) ln 2 to the size of its Seebeck coefficient. Any open shell's filling is the one in which the run settled, and wasn't compared with others. No power factor is given. Moments that heat has disordered would scatter the carriers and change their bands, which this calculation leaves out. The electrons are so heavy that they may hop, and the Seebeck coefficient of a band then doesn't apply. The bands are taken as rigid, and as they are at 0 K. Whether the crystal can be doped so far, or survives these temperatures, isn't decided here.

## Ion migration in Li4Fe2SnBr14, polymorph S212

Barriers to a vacancy's hops by the climbing-image nudged elastic band, and its diffusion by molecular dynamics, in a learned interatomic potential that is given the cell's charge. It asks whether any ion moves easily enough to conduct. Only single vacancies are followed. Interstitials, the cost of making a vacancy, its trapping by dopants, grain boundaries and electronic conduction are left out, and the nuclei are classical. Runs with vacancies were made only for Li, which needn't be the most mobile ion. No barrier was checked in DFT.

### The cell

The hops below are between the numbered atoms of the cell as the potential relaxed it.

Relaxed again in the learned potential, the cell has 21 atoms, with a = 6.762, b = 7.328 and c = 13.339 Å, α = 91.8°, β = 103.4° and γ = 115.5°. Its volume is 27.309 Å³ per atom, 1.8% less than in r²SCAN+rVV10. This is the smallest cell with its shortest edges, and all directions below refer to it.

(This table is printed above, under “Molecular dynamics of Li4Fe2SnBr14, polymorph S212”.)

### Hops of an Li vacancy

Taking out one Li ion leaves a cell of charge -1, by the nominal charges, and that was given to the potential. The box was 3×2×1 cells, with 126 sites and a width of 12.8 Å. All energies are differences at one charge. In P-1 the cell's 4 Li sites are of 2 kinds, with 5 distinct hops of up to 6.5 Å. All were calculated. A longer hop, or a way through another element's sites, can be easier, so the barriers below are upper bounds in that respect.

For each hop both ends were relaxed, and a band of seven images between them was relaxed with its highest image climbing to the saddle, until no nudged force was over 0.03 eV/Å. Each band follows, with the moving ion's fractional coordinates. Energies are measured from the lowest point of all the bands, which is the vacancy's lowest form and can lie between two sites. A band can settle on a ridge or fail to converge, so those that failed, and those within 0.25 eV of the highest crossing, were tried twice more from other starts. The lowest is kept.

Hop 1 takes the ion from the site of atom 4 in cell [0 −1 1] to that of atom 3. At the highest image its neighbours are Br at 2.38, Br at 2.47, Br at 2.63, Br at 2.76, Sn at 3.13, Br at 3.85 Å. The tries that converged had saddles at 0.414, 0.372 and 0.373 eV.

| Path (Å) | x | y | z | Energy (eV) |
| --- | --- | --- | --- | --- |
| 0.00 | 0.535 | -0.049 | 1.129 | 0.022 |
| 0.56 | 0.536 | -0.025 | 1.110 | 0.049 |
| 1.12 | 0.522 | 0.006 | 1.081 | 0.177 |
| 1.69 | 0.500 | 0.046 | 1.051 | 0.331 |
| 2.24 | 0.479 | 0.086 | 1.021 | 0.372 |
| 2.82 | 0.473 | 0.078 | 0.978 | 0.349 |
| 3.41 | 0.475 | 0.060 | 0.938 | 0.211 |
| 3.99 | 0.470 | 0.050 | 0.899 | 0.067 |
| 4.56 | 0.465 | 0.047 | 0.871 | 0.022 |

Hop 2 takes the ion from the site of atom 3 in cell [0 0 0] to that of atom 1. At the highest image its neighbours are Br at 2.39, Br at 2.45, Br at 2.56, Fe at 3.08, Br at 3.10, Br at 3.62 Å. The tries that converged had saddles at 0.368, 0.368 and 0.367 eV.

| Path (Å) | x | y | z | Energy (eV) |
| --- | --- | --- | --- | --- |
| 0.00 | 0.480 | 0.054 | 0.858 | 0.002 |
| 0.55 | 0.518 | 0.066 | 0.843 | 0.037 |
| 1.10 | 0.560 | 0.068 | 0.821 | 0.142 |
| 1.65 | 0.587 | 0.054 | 0.790 | 0.288 |
| 2.20 | 0.606 | 0.034 | 0.757 | 0.367 |
| 2.81 | 0.662 | 0.037 | 0.730 | 0.333 |
| 3.42 | 0.752 | 0.065 | 0.725 | 0.226 |
| 4.02 | 0.837 | 0.092 | 0.723 | 0.064 |
| 4.63 | 0.889 | 0.091 | 0.718 | 0.022 |

Hop 3 takes the ion from the site of atom 3 in cell [1 0 0] to that of atom 1. At the highest image its neighbours are Br at 2.38, Br at 2.48, Br at 2.50, Br at 3.04, Sn at 3.16, Fe at 3.44 Å. The tries that converged had saddles at 0.372, 0.372 and 0.373 eV.

| Path (Å) | x | y | z | Energy (eV) |
| --- | --- | --- | --- | --- |
| 0.00 | 1.444 | 0.051 | 0.856 | 0.002 |
| 0.50 | 1.392 | 0.028 | 0.844 | 0.036 |
| 0.99 | 1.318 | 0.002 | 0.832 | 0.164 |
| 1.47 | 1.241 | -0.024 | 0.822 | 0.308 |
| 1.96 | 1.162 | -0.047 | 0.812 | 0.372 |
| 2.64 | 1.065 | -0.054 | 0.790 | 0.341 |
| 3.32 | 1.013 | -0.010 | 0.759 | 0.255 |
| 3.99 | 0.964 | 0.031 | 0.731 | 0.069 |
| 4.65 | 0.926 | 0.067 | 0.717 | 0.021 |

Hop 4 takes the ion from the site of atom 2 in cell [1 −1 0] to that of atom 1. At the highest image its neighbours are Br at 2.62, Br at 2.66, Br at 2.69, Fe at 2.71, Br at 2.72, Fe at 2.73 Å. The tries that converged had saddles at 0.753, 0.753 and 0.752 eV.

| Path (Å) | x | y | z | Energy (eV) |
| --- | --- | --- | --- | --- |
| 0.00 | 1.095 | -0.068 | 0.289 | 0.000 |
| 0.99 | 1.121 | -0.040 | 0.336 | 0.122 |
| 1.99 | 1.112 | -0.046 | 0.403 | 0.472 |
| 2.98 | 1.070 | -0.048 | 0.465 | 0.652 |
| 3.98 | 1.007 | 0.010 | 0.497 | 0.752 |
| 5.02 | 0.935 | 0.063 | 0.530 | 0.650 |
| 6.05 | 0.885 | 0.060 | 0.591 | 0.479 |
| 7.08 | 0.877 | 0.050 | 0.661 | 0.140 |
| 8.11 | 0.906 | 0.069 | 0.711 | 0.001 |

Hop 5 takes the ion from the site of atom 3 in cell [1 1 0] to that of atom 1. At the highest image its neighbours are Br at 2.42, Br at 2.44, Br at 2.45, Br at 3.38, Br at 3.78, Br at 3.79 Å. The tries that converged had saddles at 0.352, 0.354 and 0.352 eV.

| Path (Å) | x | y | z | Energy (eV) |
| --- | --- | --- | --- | --- |
| 0.00 | 1.461 | 1.051 | 0.861 | 0.001 |
| 0.84 | 1.401 | 0.942 | 0.843 | 0.118 |
| 1.67 | 1.336 | 0.822 | 0.822 | 0.308 |
| 2.50 | 1.274 | 0.702 | 0.799 | 0.270 |
| 3.31 | 1.206 | 0.597 | 0.794 | 0.227 |
| 4.11 | 1.122 | 0.496 | 0.793 | 0.267 |
| 4.92 | 1.052 | 0.382 | 0.776 | 0.352 |
| 6.07 | 0.955 | 0.213 | 0.751 | 0.168 |
| 7.21 | 0.904 | 0.081 | 0.713 | 0.022 |

A hop's forward barrier is its saddle less its start, and its backward one the saddle less its end. The last column is the furthest that any other atom ends from where it began, which is large when the hop rearranges its surroundings.

| Hop | Length (Å) | Start (eV) | Saddle (eV) | End (eV) | Forward (eV) | Back (eV) | Steps | Others move (Å) |
| --- | --- | --- | --- | --- | --- | --- | --- | --- |
| 1 | 3.77 | 0.022 | 0.372 | 0.022 | 0.349 | 0.349 | 50 | 0.19 |
| 2 | 3.88 | 0.002 | 0.367 | 0.022 | 0.366 | 0.345 | 64 | 0.15 |
| 3 | 3.94 | 0.002 | 0.372 | 0.021 | 0.370 | 0.352 | 55 | 0.16 |
| 4 | 6.29 | 0.000 | 0.752 | 0.001 | 0.752 | 0.751 | 43 | 0.12 |
| 5 | 6.44 | 0.001 | 0.352 | 0.022 | 0.351 | 0.330 | 56 | 0.19 |

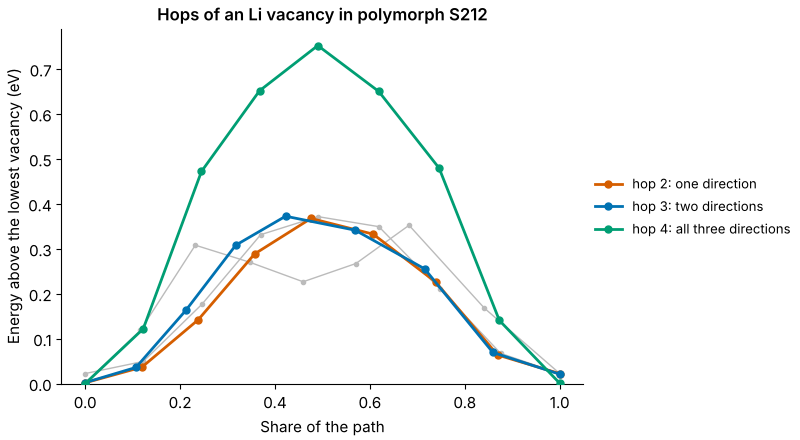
The energy along 5 hops of an Li vacancy in polymorph S212, with a point for each image of the band. The coloured ones are those that first open a way across the crystal.

The ends also give a vacancy's energy on each kind of site. Where the lowest and highest differ, the vacancy can relax in more than one way.

| Atoms | Lowest end (eV) | Highest end (eV) |
| --- | --- | --- |
| 1 and 2 | 0.000 | 0.002 |
| 3 and 4 | 0.021 | 0.022 |

An easy hop may only rattle a vacancy between two sites. So the hops and their copies under the symmetry were added in order of their saddles, until they joined a site to its own image in another cell. That saddle, measured from the lowest vacancy, is the barrier to crossing the crystal.

| Crosses | Barrier (eV) | Set by hop |
| --- | --- | --- |
| along [1 1 0] | 0.367 | 2 |
| within the (0 0 1) planes | 0.372 | 3 |
| in all three directions | 0.752 | 4 |

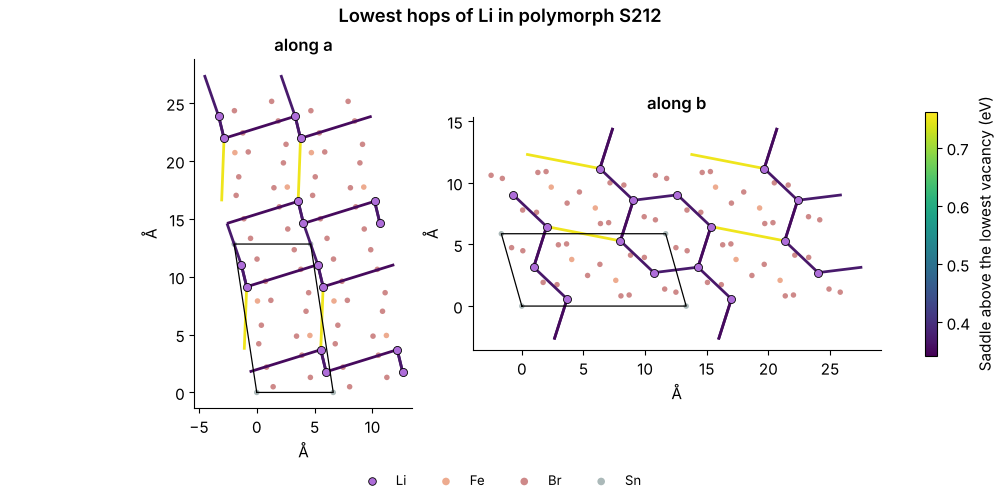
The Li sites of polymorph S212 (outlined) and the hops between them whose saddles lie at most 0.75 eV above the lowest vacancy, drawn as straight lines and coloured by that height. They cross the crystal in all three directions. The black outline is the smallest cell (a, b, c = 6.76, 7.33, 13.34 Å; α, β, γ = 92°, 103°, 116°), whose axes needn't be the conventional cell's. Hops that overlap in projection may lie at different depths.

A vacancy's strain and charge reach its images, so the limiting hops were found again in 3×3×2 cells (378 sites, 17.6 Å wide). The largest of the changes in a hop's forward barrier, its backward barrier and its saddle's height above the band's lowest point is taken as the error, or 0.01 eV if it's less.

| Hop | The band's energies in the larger box (eV) | Forward and back there (eV) | In the first box (eV) |
| --- | --- | --- | --- |
| 2 | 0.000, 0.039, 0.160, 0.310, 0.348, 0.316, 0.166, 0.051, 0.027 | 0.348, 0.320 | 0.366, 0.345 |
| 3 | 0.000, 0.079, 0.286, 0.369, 0.344, 0.308, 0.161, 0.049, 0.029 | 0.369, 0.339 | 0.370, 0.352 |
| 4 | 0.000, 0.140, 0.424, 0.582, 0.669, 0.586, 0.429, 0.138, -0.001 | 0.669, 0.671 | 0.752, 0.751 |

An Li vacancy crosses the crystal along [1 1 0] over 0.37 ± 0.03 eV, within the (0 0 1) planes over 0.37 ± 0.01 eV and in all three directions over 0.75 ± 0.08 eV. The error is the change in the limiting hop's own barrier in a larger box,
  though a way in more directions may need an earlier row's hop too, and share its error. It leaves out any change in that hop's height above the lowest vacancy, and the potential's own error.

With no vacancies put in, no diffusion of Li through the framework was resolved in 40 ps at up to 550 K.

### Hops of a Br vacancy

Taking out one Br ion leaves a cell of charge +1, by the nominal charges, and that was given to the potential. The box was 3×2×1 cells, with 126 sites and a width of 12.8 Å. All energies are differences at one charge. In P-1 the cell's 14 Br sites are of 7 kinds, with 91 distinct hops of up to 6.5 Å. The shortest, and any others needed to join the sites, were calculated, 45 in all. A longer hop, or a way through another element's sites, can be easier, so the barriers below are upper bounds in that respect.

For each hop both ends were relaxed, and a band of seven images between them was relaxed with its highest image climbing to the saddle, until no nudged force was over 0.03 eV/Å. Each band follows, with the moving ion's fractional coordinates. Energies are measured from the lowest point of all the bands, which is the vacancy's lowest form and can lie between two sites. A band can settle on a ridge or fail to converge, so those that failed, and those within 0.25 eV of the highest crossing, were tried twice more from other starts. The lowest is kept.

Hop 1 takes the ion from the site of atom 12 in cell [0 1 0] to that of atom 11. At the highest image its neighbours are Fe at 2.46, Fe at 2.47, Li at 3.51, Li at 3.72, Br at 3.73, Br at 3.75 Å. The tries that converged had saddles at 0.288, 0.288 and 0.288 eV.

| Path (Å) | x | y | z | Energy (eV) |
| --- | --- | --- | --- | --- |
| 0.00 | 0.465 | 1.090 | 0.463 | 0.222 |
| 0.26 | 0.473 | 1.078 | 0.469 | 0.230 |
| 0.51 | 0.482 | 1.062 | 0.476 | 0.246 |
| 0.77 | 0.492 | 1.042 | 0.485 | 0.267 |
| 1.03 | 0.503 | 1.021 | 0.495 | 0.285 |
| 1.29 | 0.513 | 0.999 | 0.506 | 0.288 |
| 1.64 | 0.524 | 0.967 | 0.519 | 0.265 |
| 1.98 | 0.530 | 0.937 | 0.530 | 0.238 |
| 2.31 | 0.534 | 0.913 | 0.537 | 0.223 |

Hop 2 takes the ion from the site of atom 15 in cell [0 1 1] to that of atom 13. At the highest image its neighbours are Sn at 2.52, Li at 2.57, Li at 3.13, Br at 3.36, Br at 3.44, Br at 3.56 Å. The tries that converged had saddles at 0.819, 0.826 and 0.822 eV.

| Path (Å) | x | y | z | Energy (eV) |
| --- | --- | --- | --- | --- |
| 0.00 | 0.802 | 1.212 | 1.030 | 0.396 |
| 0.61 | 0.784 | 1.181 | 1.012 | 0.440 |
| 1.23 | 0.769 | 1.152 | 0.985 | 0.570 |
| 1.85 | 0.756 | 1.117 | 0.951 | 0.736 |
| 2.46 | 0.745 | 1.070 | 0.914 | 0.819 |
| 3.06 | 0.725 | 1.003 | 0.884 | 0.736 |
| 3.66 | 0.705 | 0.934 | 0.863 | 0.550 |
| 4.26 | 0.690 | 0.878 | 0.848 | 0.397 |
| 4.86 | 0.676 | 0.835 | 0.837 | 0.349 |

Hop 3 takes the ion from the site of atom 17 in cell [0 1 0] to that of atom 14. At the highest image its neighbours are Sn at 2.51, Li at 2.59, Li at 3.07, Br at 3.34, Br at 3.35, Br at 3.56 Å. The tries that converged had saddles at 0.728, 0.727 and 0.726 eV.

| Path (Å) | x | y | z | Energy (eV) |
| --- | --- | --- | --- | --- |
| 0.00 | 0.236 | 1.248 | 0.902 | 0.350 |
| 0.58 | 0.217 | 1.201 | 0.897 | 0.384 |
| 1.16 | 0.200 | 1.136 | 0.890 | 0.514 |
| 1.74 | 0.185 | 1.060 | 0.887 | 0.664 |
| 2.33 | 0.175 | 0.981 | 0.891 | 0.726 |
| 2.91 | 0.183 | 0.920 | 0.909 | 0.664 |
| 3.49 | 0.191 | 0.868 | 0.929 | 0.508 |
| 4.06 | 0.195 | 0.827 | 0.946 | 0.380 |
| 4.63 | 0.194 | 0.794 | 0.957 | 0.350 |

Hop 4 takes the ion from the site of atom 11 in cell [0 0 0] to that of atom 10. At the highest image its neighbours are Br at 3.04, Br at 3.17, Fe at 3.67, Br at 3.81, Br at 3.84, Br at 3.90 Å.

| Path (Å) | x | y | z | Energy (eV) |
| --- | --- | --- | --- | --- |
| 0.00 | 0.566 | 0.798 | 0.549 | 0.001 |
| 0.78 | 0.525 | 0.749 | 0.547 | 0.079 |
| 1.56 | 0.456 | 0.689 | 0.536 | 0.358 |
| 2.35 | 0.384 | 0.624 | 0.533 | 1.005 |
| 3.13 | 0.328 | 0.562 | 0.558 | 1.473 |
| 3.89 | 0.256 | 0.487 | 0.581 | 1.456 |
| 4.64 | 0.254 | 0.425 | 0.597 | 1.084 |
| 5.38 | 0.205 | 0.386 | 0.612 | 0.299 |
| 6.11 | 0.157 | 0.370 | 0.617 | 0.222 |

Hop 5 takes the ion from the site of atom 11 in cell [−1 0 0] to that of atom 9. At the highest image its neighbours are Fe at 2.43, Li at 2.69, Fe at 2.95, Br at 3.45, Br at 3.68, Br at 3.81 Å. The tries that converged had saddles at 0.630, 0.595 and 0.576 eV.

| Path (Å) | x | y | z | Energy (eV) |
| --- | --- | --- | --- | --- |
| 0.00 | -0.378 | 0.804 | 0.558 | 0.080 |
| 1.30 | -0.249 | 0.807 | 0.576 | 0.182 |
| 2.60 | -0.108 | 0.846 | 0.594 | 0.379 |
| 3.91 | 0.018 | 0.917 | 0.599 | 0.576 |
| 5.31 | -0.026 | 0.877 | 0.597 | 0.343 |
| 6.69 | -0.084 | 0.876 | 0.584 | 0.376 |
| 8.06 | -0.060 | 0.892 | 0.595 | 0.526 |
| 9.42 | 0.060 | 0.887 | 0.650 | 0.387 |
| 10.77 | 0.147 | 0.880 | 0.685 | 0.222 |

Hop 6 takes the ion from the site of atom 19 in cell [0 0 0] to that of atom 12. At the highest image its neighbours are Li at 2.43, Fe at 2.66, Li at 2.67, Br at 3.36, Br at 3.48, Br at 3.78 Å.

| Path (Å) | x | y | z | Energy (eV) |
| --- | --- | --- | --- | --- |
| 0.00 | 0.311 | 0.176 | 0.169 | 0.223 |
| 0.92 | 0.294 | 0.151 | 0.186 | 0.351 |
| 1.83 | 0.321 | 0.131 | 0.228 | 1.033 |
| 2.74 | 0.370 | 0.113 | 0.280 | 1.246 |
| 3.71 | 0.382 | 0.131 | 0.326 | 1.203 |
| 4.67 | 0.399 | 0.142 | 0.380 | 1.039 |
| 5.63 | 0.423 | 0.165 | 0.419 | 0.700 |
| 6.59 | 0.415 | 0.185 | 0.434 | 0.511 |
| 7.54 | 0.427 | 0.203 | 0.452 | 0.395 |

Hop 7 takes the ion from the site of atom 20 in cell [0 −1 0] to that of atom 7. At the highest image its neighbours are Fe at 2.42, Li at 2.68, Li at 3.34, Br at 3.47, Br at 3.52, Br at 3.70 Å. The tries that converged had saddles at 0.809, 0.792 and 0.861 eV.

| Path (Å) | x | y | z | Energy (eV) |
| --- | --- | --- | --- | --- |
| 0.00 | 0.333 | -0.338 | 0.264 | 0.077 |
| 0.76 | 0.404 | -0.279 | 0.280 | 0.171 |
| 1.53 | 0.493 | -0.201 | 0.299 | 0.447 |
| 2.30 | 0.582 | -0.136 | 0.318 | 0.744 |
| 3.08 | 0.673 | -0.073 | 0.335 | 0.792 |
| 3.94 | 0.727 | -0.012 | 0.337 | 0.673 |
| 4.79 | 0.786 | 0.042 | 0.337 | 0.442 |
| 5.64 | 0.816 | 0.064 | 0.332 | 0.366 |
| 6.49 | 0.820 | 0.070 | 0.327 | 0.338 |

Hop 8 takes the ion from the site of atom 16 in cell [0 0 1] to that of atom 13. At the highest image its neighbours are Sn at 2.46, Br at 3.38, Br at 3.49, Br at 3.54, Br at 3.58, Li at 3.63 Å. The tries that converged had saddles at 0.516, 0.515 and 0.520 eV.

| Path (Å) | x | y | z | Energy (eV) |
| --- | --- | --- | --- | --- |
| 0.00 | 0.756 | 0.729 | 1.084 | 0.395 |
| 0.52 | 0.727 | 0.717 | 1.056 | 0.405 |
| 1.04 | 0.705 | 0.708 | 1.020 | 0.452 |
| 1.56 | 0.687 | 0.706 | 0.983 | 0.496 |
| 2.09 | 0.675 | 0.717 | 0.947 | 0.515 |
| 2.58 | 0.666 | 0.739 | 0.915 | 0.495 |
| 3.08 | 0.663 | 0.766 | 0.885 | 0.433 |
| 3.58 | 0.669 | 0.795 | 0.858 | 0.370 |
| 4.08 | 0.685 | 0.823 | 0.838 | 0.346 |

Hop 9 takes the ion from the site of atom 20 in cell [1 0 0] to that of atom 8. At the highest image its neighbours are Li at 2.42, Br at 2.89, Br at 3.51, Br at 3.56, Br at 3.91, Br at 4.32 Å.

| Path (Å) | x | y | z | Energy (eV) |
| --- | --- | --- | --- | --- |
| 0.00 | 1.277 | 0.665 | 0.261 | 0.001 |
| 0.99 | 1.255 | 0.657 | 0.271 | 0.142 |
| 1.97 | 1.217 | 0.661 | 0.292 | 1.294 |
| 2.96 | 1.139 | 0.642 | 0.300 | 1.504 |
| 3.95 | 1.048 | 0.641 | 0.345 | 1.551 |
| 4.72 | 0.984 | 0.644 | 0.376 | 1.536 |
| 5.49 | 0.911 | 0.668 | 0.381 | 1.312 |
| 6.27 | 0.874 | 0.663 | 0.380 | 0.408 |
| 7.03 | 0.859 | 0.637 | 0.375 | 0.340 |

Hop 10 takes the ion from the site of atom 19 in cell [1 1 0] to that of atom 16. At the highest image its neighbours are Sn at 2.46, Br at 3.52, Br at 3.53, Li at 3.56, Li at 3.58, Br at 3.58 Å. The tries that converged had saddles at 0.492, 0.492 and 0.493 eV.

| Path (Å) | x | y | z | Energy (eV) |
| --- | --- | --- | --- | --- |
| 0.00 | 1.304 | 1.160 | 0.171 | 0.347 |
| 0.95 | 1.280 | 1.130 | 0.174 | 0.400 |
| 1.90 | 1.276 | 1.128 | 0.172 | 0.368 |
| 2.85 | 1.172 | 1.037 | 0.172 | 0.417 |
| 3.80 | 1.036 | 0.935 | 0.161 | 0.492 |
| 4.74 | 0.904 | 0.838 | 0.137 | 0.423 |
| 5.67 | 0.805 | 0.763 | 0.111 | 0.388 |
| 6.61 | 0.825 | 0.776 | 0.118 | 0.431 |
| 7.54 | 0.799 | 0.754 | 0.110 | 0.395 |

Hop 11 takes the ion from the site of atom 16 in cell [−1 0 1] to that of atom 14. At the highest image its neighbours are Sn at 2.46, Br at 3.31, Br at 3.46, Br at 3.53, Br at 3.56, Li at 3.73 Å. The tries that converged had saddles at 0.539, 0.540 and 0.538 eV.

| Path (Å) | x | y | z | Energy (eV) |
| --- | --- | --- | --- | --- |
| 0.00 | -0.223 | 0.737 | 1.098 | 0.349 |
| 0.53 | -0.191 | 0.726 | 1.086 | 0.369 |
| 1.07 | -0.149 | 0.710 | 1.067 | 0.438 |
| 1.62 | -0.103 | 0.698 | 1.045 | 0.509 |
| 2.18 | -0.048 | 0.696 | 1.024 | 0.538 |
| 2.70 | 0.014 | 0.708 | 1.007 | 0.521 |
| 3.22 | 0.077 | 0.729 | 0.993 | 0.456 |
| 3.74 | 0.135 | 0.754 | 0.978 | 0.380 |
| 4.25 | 0.180 | 0.777 | 0.965 | 0.350 |

Hop 12 takes the ion from the site of atom 14 in cell [1 0 0] to that of atom 13. At the highest image its neighbours are Sn at 2.46, Br at 3.32, Br at 3.48, Br at 3.53, Li at 3.62, Br at 3.66 Å. The tries that converged had saddles at 0.612, 0.615 and 0.612 eV.

| Path (Å) | x | y | z | Energy (eV) |
| --- | --- | --- | --- | --- |
| 0.00 | 1.188 | 0.779 | 0.962 | 0.398 |
| 0.66 | 1.131 | 0.770 | 0.943 | 0.447 |
| 1.32 | 1.047 | 0.756 | 0.919 | 0.554 |
| 1.99 | 0.955 | 0.749 | 0.895 | 0.612 |
| 2.49 | 0.890 | 0.755 | 0.878 | 0.588 |
| 3.00 | 0.830 | 0.772 | 0.862 | 0.522 |
| 3.53 | 0.773 | 0.794 | 0.849 | 0.439 |
| 4.07 | 0.720 | 0.813 | 0.841 | 0.372 |
| 4.61 | 0.684 | 0.826 | 0.836 | 0.349 |

Hop 13 takes the ion from the site of atom 10 in cell [0 1 0] to that of atom 9. At the highest image its neighbours are Fe at 2.33, Li at 2.66, Li at 3.06, Br at 3.53, Br at 3.68, Br at 3.68 Å. The tries that converged had saddles at 0.784, 0.786 and 0.786 eV.

| Path (Å) | x | y | z | Energy (eV) |
| --- | --- | --- | --- | --- |
| 0.00 | 0.096 | 1.348 | 0.608 | 0.078 |
| 0.77 | 0.095 | 1.281 | 0.603 | 0.148 |
| 1.55 | 0.102 | 1.191 | 0.602 | 0.311 |
| 2.35 | 0.124 | 1.103 | 0.612 | 0.416 |
| 3.14 | 0.157 | 1.036 | 0.633 | 0.538 |
| 3.93 | 0.154 | 0.985 | 0.644 | 0.784 |
| 4.71 | 0.148 | 0.964 | 0.649 | 0.344 |
| 5.46 | 0.144 | 0.916 | 0.659 | 0.057 |
| 6.21 | 0.138 | 0.874 | 0.670 | 0.001 |

Hop 14 takes the ion from the site of atom 8 in cell [0 0 0] to that of atom 7. At the highest image its neighbours are Br at 3.08, Br at 3.32, Br at 3.51, Li at 3.54, Br at 3.74, Li at 3.95 Å.

| Path (Å) | x | y | z | Energy (eV) |
| --- | --- | --- | --- | --- |
| 0.00 | 0.857 | 0.634 | 0.382 | 0.080 |
| 1.03 | 0.863 | 0.659 | 0.380 | 0.578 |
| 2.07 | 0.922 | 0.616 | 0.377 | 1.814 |
| 3.09 | 0.904 | 0.501 | 0.355 | 1.896 |
| 4.12 | 0.857 | 0.359 | 0.353 | 2.000 |
| 4.94 | 0.839 | 0.253 | 0.336 | 1.910 |
| 5.76 | 0.830 | 0.178 | 0.334 | 1.484 |
| 6.60 | 0.829 | 0.121 | 0.339 | 0.127 |
| 7.43 | 0.849 | 0.129 | 0.327 | 0.000 |

Hop 15 takes the ion from the site of atom 17 in cell [0 0 0] to that of atom 10. At the highest image its neighbours are Li at 2.40, Li at 2.54, Fe at 3.13, Br at 3.46, Br at 3.49, Br at 3.69 Å.

| Path (Å) | x | y | z | Energy (eV) |
| --- | --- | --- | --- | --- |
| 0.00 | 0.230 | 0.265 | 0.890 | 0.001 |
| 0.71 | 0.221 | 0.262 | 0.870 | 0.139 |
| 1.41 | 0.237 | 0.275 | 0.834 | 0.776 |
| 2.09 | 0.256 | 0.285 | 0.797 | 1.127 |
| 2.80 | 0.250 | 0.300 | 0.777 | 0.819 |
| 3.51 | 0.225 | 0.340 | 0.748 | 0.640 |
| 4.22 | 0.205 | 0.371 | 0.708 | 0.492 |
| 4.93 | 0.182 | 0.388 | 0.668 | 0.381 |
| 5.65 | 0.151 | 0.380 | 0.629 | 0.349 |

Hop 16 takes the ion from the site of atom 12 in cell [0 0 0] to that of atom 10. At the highest image its neighbours are Fe at 2.29, Li at 2.88, Br at 3.52, Br at 3.65, Br at 3.67, Br at 3.71 Å. The tries that converged had saddles at 0.222, 0.223 and 0.223 eV.

| Path (Å) | x | y | z | Energy (eV) |
| --- | --- | --- | --- | --- |
| 0.00 | 0.389 | 0.215 | 0.452 | 0.001 |
| 0.39 | 0.372 | 0.232 | 0.463 | 0.015 |
| 0.78 | 0.353 | 0.249 | 0.477 | 0.059 |
| 1.16 | 0.329 | 0.264 | 0.492 | 0.114 |
| 1.54 | 0.301 | 0.274 | 0.509 | 0.165 |
| 1.93 | 0.271 | 0.280 | 0.525 | 0.203 |
| 2.31 | 0.240 | 0.284 | 0.542 | 0.222 |
| 2.69 | 0.213 | 0.286 | 0.559 | 0.222 |
| 3.07 | 0.192 | 0.294 | 0.574 | 0.222 |

Hop 17 takes the ion from the site of atom 20 in cell [0 0 0] to that of atom 19. At the highest image its neighbours are Fe at 2.63, Sn at 2.84, Li at 3.07, Li at 3.11, Br at 3.70, Br at 3.70 Å. The tries that converged had saddles at 0.912, 0.908 and 0.821 eV.

| Path (Å) | x | y | z | Energy (eV) |
| --- | --- | --- | --- | --- |
| 0.00 | 0.300 | 0.656 | 0.250 | 0.398 |
| 1.59 | 0.316 | 0.537 | 0.234 | 0.534 |
| 3.18 | 0.347 | 0.401 | 0.222 | 0.727 |
| 4.77 | 0.370 | 0.288 | 0.205 | 0.756 |
| 6.38 | 0.380 | 0.257 | 0.182 | 0.821 |
| 8.45 | 0.342 | 0.184 | 0.177 | 0.325 |
| 10.52 | 0.320 | 0.168 | 0.170 | 0.445 |
| 12.59 | 0.327 | 0.177 | 0.173 | 0.372 |
| 14.65 | 0.325 | 0.174 | 0.175 | 0.341 |

Hop 18 takes the ion from the site of atom 12 in cell [0 0 0] to that of atom 7. At the highest image its neighbours are Fe at 2.32, Fe at 3.33, Li at 3.34, Br at 3.40, Br at 3.47, Br at 3.52 Å. The tries that converged had saddles at 0.728, 0.728 and 0.728 eV.

| Path (Å) | x | y | z | Energy (eV) |
| --- | --- | --- | --- | --- |
| 0.00 | 0.440 | 0.184 | 0.459 | 0.076 |
| 1.19 | 0.461 | 0.141 | 0.453 | 0.351 |
| 2.37 | 0.488 | 0.116 | 0.449 | 0.653 |
| 3.55 | 0.475 | 0.140 | 0.449 | 0.496 |
| 4.70 | 0.503 | 0.159 | 0.439 | 0.571 |
| 5.85 | 0.601 | 0.174 | 0.418 | 0.728 |
| 6.97 | 0.711 | 0.174 | 0.384 | 0.555 |
| 8.09 | 0.797 | 0.159 | 0.344 | 0.276 |
| 9.21 | 0.840 | 0.153 | 0.320 | 0.223 |

Hop 19 takes the ion from the site of atom 19 in cell [0 0 0] to that of atom 7. At the highest image its neighbours are Li at 2.34, Li at 2.43, Br at 3.53, Br at 3.63, Br at 3.65, Br at 3.75 Å. The tries that converged had saddles at 1.096, 1.098 and 1.096 eV.

| Path (Å) | x | y | z | Energy (eV) |
| --- | --- | --- | --- | --- |
| 0.00 | 0.332 | 0.163 | 0.172 | 0.077 |
| 1.10 | 0.339 | 0.142 | 0.180 | 0.168 |
| 2.20 | 0.372 | 0.121 | 0.196 | 0.445 |
| 3.30 | 0.495 | 0.127 | 0.240 | 0.952 |
| 4.41 | 0.632 | 0.110 | 0.283 | 1.096 |
| 6.96 | 0.834 | 0.149 | 0.307 | 0.968 |
| 9.51 | 0.834 | 0.101 | 0.328 | 0.448 |
| 12.07 | 0.852 | 0.142 | 0.317 | 0.476 |
| 14.64 | 0.853 | 0.130 | 0.326 | 0.396 |

Hop 20 takes the ion from the site of atom 20 in cell [0 0 0] to that of atom 11. At the highest image its neighbours are Fe at 2.37, Li at 2.72, Li at 2.83, Br at 3.61, Br at 3.61, Br at 3.65 Å. The tries that converged had saddles at 0.565, 0.559 and 0.558 eV.

| Path (Å) | x | y | z | Energy (eV) |
| --- | --- | --- | --- | --- |
| 0.00 | 0.290 | 0.678 | 0.239 | 0.223 |
| 0.63 | 0.288 | 0.670 | 0.241 | 0.256 |
| 1.26 | 0.286 | 0.666 | 0.243 | 0.347 |
| 1.87 | 0.292 | 0.665 | 0.249 | 0.477 |
| 2.46 | 0.307 | 0.670 | 0.260 | 0.558 |
| 3.48 | 0.323 | 0.659 | 0.288 | 0.434 |
| 4.49 | 0.332 | 0.632 | 0.336 | 0.363 |
| 5.50 | 0.362 | 0.629 | 0.396 | 0.340 |
| 6.50 | 0.412 | 0.667 | 0.453 | 0.340 |

Hop 21 takes the ion from the site of atom 17 in cell [0 1 0] to that of atom 9. At the highest image its neighbours are Li at 2.43, Li at 2.44, Fe at 2.99, Br at 3.45, Br at 3.46, Sn at 3.76 Å.

| Path (Å) | x | y | z | Energy (eV) |
| --- | --- | --- | --- | --- |
| 0.00 | 0.222 | 1.258 | 0.888 | 0.077 |
| 0.63 | 0.218 | 1.248 | 0.880 | 0.090 |
| 1.25 | 0.217 | 1.229 | 0.865 | 0.259 |
| 1.89 | 0.230 | 1.226 | 0.838 | 0.789 |
| 2.53 | 0.252 | 1.237 | 0.807 | 1.125 |
| 3.55 | 0.226 | 1.138 | 0.767 | 0.994 |
| 4.57 | 0.194 | 1.028 | 0.728 | 0.669 |
| 5.61 | 0.171 | 0.944 | 0.694 | 0.414 |
| 6.65 | 0.154 | 0.891 | 0.679 | 0.348 |

Hop 22 takes the ion from the site of atom 18 in cell [0 1 0] to that of atom 13. At the highest image its neighbours are Li at 2.33, Li at 2.35, Br at 3.60, Br at 3.63, Br at 3.69, Br at 3.81 Å.

| Path (Å) | x | y | z | Energy (eV) |
| --- | --- | --- | --- | --- |
| 0.00 | 0.699 | 1.311 | 0.749 | 0.395 |
| 0.80 | 0.686 | 1.280 | 0.748 | 0.444 |
| 1.60 | 0.663 | 1.238 | 0.745 | 0.665 |
| 2.39 | 0.654 | 1.195 | 0.747 | 1.303 |
| 3.17 | 0.694 | 1.169 | 0.771 | 1.441 |
| 4.26 | 0.716 | 1.060 | 0.804 | 1.137 |
| 5.35 | 0.697 | 0.934 | 0.814 | 0.610 |
| 6.43 | 0.677 | 0.862 | 0.821 | 0.389 |
| 7.51 | 0.668 | 0.837 | 0.825 | 0.340 |

Hop 23 takes the ion from the site of atom 18 in cell [−1 0 0] to that of atom 14. At the highest image its neighbours are Br at 3.32, Br at 3.36, Li at 3.50, Br at 3.61, Br at 3.68, Br at 3.93 Å.

| Path (Å) | x | y | z | Energy (eV) |
| --- | --- | --- | --- | --- |
| 0.00 | -0.294 | 0.337 | 0.750 | 0.348 |
| 1.08 | -0.275 | 0.365 | 0.765 | 0.428 |
| 2.16 | -0.260 | 0.386 | 0.776 | 1.098 |
| 3.22 | -0.177 | 0.428 | 0.810 | 1.787 |
| 4.29 | -0.079 | 0.532 | 0.845 | 2.098 |
| 5.08 | -0.023 | 0.616 | 0.875 | 1.787 |
| 5.87 | 0.064 | 0.698 | 0.912 | 0.708 |
| 6.65 | 0.156 | 0.753 | 0.944 | 0.392 |
| 7.42 | 0.190 | 0.776 | 0.958 | 0.338 |

Hop 24 takes the ion from the site of atom 15 in cell [0 1 1] to that of atom 14. At the highest image its neighbours are Li at 2.33, Li at 2.33, Br at 3.57, Br at 3.58, Br at 3.59, Br at 3.60 Å.

| Path (Å) | x | y | z | Energy (eV) |
| --- | --- | --- | --- | --- |
| 0.00 | 0.790 | 1.210 | 1.036 | 0.350 |
| 0.73 | 0.753 | 1.172 | 1.027 | 0.403 |
| 1.45 | 0.696 | 1.119 | 1.019 | 0.604 |
| 2.15 | 0.603 | 1.054 | 1.009 | 1.030 |
| 2.84 | 0.500 | 1.002 | 1.000 | 1.303 |
| 3.56 | 0.393 | 0.947 | 0.990 | 1.001 |
| 4.27 | 0.299 | 0.878 | 0.980 | 0.586 |
| 4.99 | 0.245 | 0.826 | 0.973 | 0.400 |
| 5.70 | 0.211 | 0.791 | 0.965 | 0.350 |

Hop 25 takes the ion from the site of atom 18 in cell [0 0 0] to that of atom 10. At the highest image its neighbours are Fe at 2.35, Li at 3.38, Br at 3.40, Br at 3.44, Li at 3.53, Br at 3.59 Å. The tries that converged had saddles at 0.724, 0.795 and 0.797 eV.

| Path (Å) | x | y | z | Energy (eV) |
| --- | --- | --- | --- | --- |
| 0.00 | 0.705 | 0.317 | 0.742 | 0.001 |
| 1.02 | 0.630 | 0.304 | 0.720 | 0.174 |
| 2.04 | 0.543 | 0.298 | 0.692 | 0.559 |
| 3.08 | 0.413 | 0.295 | 0.656 | 0.724 |
| 4.40 | 0.226 | 0.268 | 0.607 | 0.589 |
| 5.72 | 0.149 | 0.292 | 0.604 | 0.538 |
| 7.04 | 0.128 | 0.348 | 0.614 | 0.468 |
| 8.36 | 0.151 | 0.406 | 0.637 | 0.399 |
| 9.68 | 0.138 | 0.418 | 0.645 | 0.340 |

Hop 26 takes the ion from the site of atom 9 in cell [1 0 0] to that of atom 8. At the highest image its neighbours are Br at 2.96, Br at 3.11, Li at 3.28, Br at 3.61, Br at 3.62, Fe at 3.96 Å.

| Path (Å) | x | y | z | Energy (eV) |
| --- | --- | --- | --- | --- |
| 0.00 | 1.166 | 0.875 | 0.677 | 0.001 |
| 0.91 | 1.167 | 0.887 | 0.651 | 0.085 |
| 1.82 | 1.164 | 0.900 | 0.608 | 0.681 |
| 2.72 | 1.117 | 0.833 | 0.593 | 1.359 |
| 3.62 | 1.080 | 0.790 | 0.531 | 1.398 |
| 4.46 | 1.017 | 0.786 | 0.486 | 1.312 |
| 5.29 | 0.957 | 0.759 | 0.449 | 0.444 |
| 6.12 | 0.913 | 0.687 | 0.411 | 0.147 |
| 6.95 | 0.874 | 0.633 | 0.379 | 0.078 |

Hop 27 takes the ion from the site of atom 16 in cell [0 0 0] to that of atom 15. At the highest image its neighbours are Li at 2.40, Li at 3.52, Br at 3.53, Br at 3.56, Sn at 3.73, Br at 3.75 Å.

| Path (Å) | x | y | z | Energy (eV) |
| --- | --- | --- | --- | --- |
| 0.00 | 0.764 | 0.730 | 0.102 | 0.350 |
| 0.90 | 0.770 | 0.696 | 0.095 | 0.448 |
| 1.80 | 0.781 | 0.648 | 0.081 | 0.804 |
| 2.71 | 0.795 | 0.580 | 0.064 | 1.195 |
| 3.63 | 0.789 | 0.475 | 0.066 | 1.736 |
| 4.47 | 0.789 | 0.380 | 0.067 | 1.417 |
| 5.32 | 0.818 | 0.301 | 0.055 | 0.922 |
| 6.17 | 0.823 | 0.253 | 0.045 | 0.438 |
| 7.02 | 0.804 | 0.224 | 0.038 | 0.348 |

Hop 28 takes the ion from the site of atom 20 in cell [1 0 0] to that of atom 16. At the highest image its neighbours are Li at 2.36, Li at 2.43, Br at 3.54, Br at 3.57, Br at 3.59, Br at 3.62 Å.

| Path (Å) | x | y | z | Energy (eV) |
| --- | --- | --- | --- | --- |
| 0.00 | 1.298 | 0.666 | 0.252 | 0.347 |
| 0.97 | 1.280 | 0.662 | 0.241 | 0.440 |
| 1.94 | 1.271 | 0.674 | 0.240 | 1.040 |
| 2.90 | 1.204 | 0.670 | 0.217 | 1.548 |
| 3.86 | 1.115 | 0.697 | 0.190 | 1.624 |
| 4.81 | 1.035 | 0.737 | 0.154 | 1.312 |
| 5.75 | 0.924 | 0.736 | 0.132 | 0.786 |
| 6.70 | 0.823 | 0.730 | 0.116 | 0.431 |
| 7.63 | 0.767 | 0.728 | 0.104 | 0.340 |

Hop 29 takes the ion from the site of atom 15 in cell [0 0 0] to that of atom 7. At the highest image its neighbours are Li at 2.35, Li at 2.38, Br at 3.52, Br at 3.55, Br at 3.66, Br at 3.67 Å.

| Path (Å) | x | y | z | Energy (eV) |
| --- | --- | --- | --- | --- |
| 0.00 | 0.811 | 0.226 | 0.046 | 0.076 |
| 0.85 | 0.818 | 0.207 | 0.074 | 0.216 |
| 1.70 | 0.842 | 0.189 | 0.113 | 0.570 |
| 2.55 | 0.852 | 0.180 | 0.166 | 1.004 |
| 3.39 | 0.848 | 0.191 | 0.220 | 1.136 |
| 4.33 | 0.845 | 0.174 | 0.279 | 1.103 |
| 5.27 | 0.810 | 0.105 | 0.321 | 1.074 |
| 6.21 | 0.812 | 0.096 | 0.331 | 0.451 |
| 7.15 | 0.839 | 0.121 | 0.326 | 0.350 |

Hop 30 takes the ion from the site of atom 20 in cell [0 0 1] to that of atom 14. At the highest image its neighbours are Li at 2.33, Li at 2.41, Br at 3.51, Br at 3.62, Br at 3.65, Br at 3.68 Å.

| Path (Å) | x | y | z | Energy (eV) |
| --- | --- | --- | --- | --- |
| 0.00 | 0.304 | 0.670 | 1.248 | 0.350 |
| 0.82 | 0.303 | 0.665 | 1.230 | 0.400 |
| 1.63 | 0.311 | 0.664 | 1.217 | 0.585 |
| 2.42 | 0.322 | 0.671 | 1.209 | 1.193 |
| 3.21 | 0.280 | 0.666 | 1.178 | 1.509 |
| 4.02 | 0.253 | 0.681 | 1.130 | 1.568 |
| 5.18 | 0.204 | 0.738 | 1.067 | 1.258 |
| 6.36 | 0.198 | 0.756 | 1.007 | 0.637 |
| 7.53 | 0.196 | 0.770 | 0.965 | 0.339 |

Hop 31 takes the ion from the site of atom 14 in cell [0 0 0] to that of atom 13. At the highest image its neighbours are Li at 2.35, Li at 2.49, Br at 3.53, Br at 3.54, Br at 3.55, Sn at 3.61 Å.

| Path (Å) | x | y | z | Energy (eV) |
| --- | --- | --- | --- | --- |
| 0.00 | 0.191 | 0.779 | 0.960 | 0.395 |
| 0.73 | 0.209 | 0.786 | 0.947 | 0.453 |
| 1.46 | 0.264 | 0.787 | 0.931 | 0.900 |
| 2.19 | 0.343 | 0.778 | 0.916 | 1.302 |
| 2.93 | 0.438 | 0.788 | 0.904 | 1.446 |
| 3.69 | 0.535 | 0.808 | 0.896 | 1.208 |
| 4.44 | 0.590 | 0.810 | 0.872 | 0.798 |
| 5.21 | 0.634 | 0.815 | 0.845 | 0.446 |
| 5.98 | 0.672 | 0.817 | 0.829 | 0.348 |

Hop 32 takes the ion from the site of atom 18 in cell [0 0 0] to that of atom 17. At the highest image its neighbours are Fe at 2.36, Li at 2.46, Br at 3.41, Br at 3.48, Br at 3.58, Br at 3.81 Å. The tries that converged had saddles at 0.837, 0.837 and 0.837 eV.

| Path (Å) | x | y | z | Energy (eV) |
| --- | --- | --- | --- | --- |
| 0.00 | 0.712 | 0.339 | 0.752 | 0.347 |
| 1.56 | 0.640 | 0.365 | 0.799 | 0.582 |
| 3.11 | 0.528 | 0.362 | 0.842 | 0.837 |
| 4.58 | 0.390 | 0.331 | 0.868 | 0.650 |
| 6.07 | 0.298 | 0.295 | 0.888 | 0.342 |
| 7.56 | 0.263 | 0.278 | 0.888 | 0.454 |
| 9.05 | 0.241 | 0.268 | 0.899 | 0.473 |
| 10.55 | 0.238 | 0.272 | 0.909 | 0.353 |
| 12.05 | 0.240 | 0.274 | 0.913 | 0.339 |

Hop 33 takes the ion from the site of atom 17 in cell [0 0 −1] to that of atom 16. At the highest image its neighbours are Li at 2.42, Li at 2.43, Br at 3.61, Br at 3.64, Br at 3.65, Br at 3.66 Å.

| Path (Å) | x | y | z | Energy (eV) |
| --- | --- | --- | --- | --- |
| 0.00 | 0.236 | 0.269 | -0.100 | 0.346 |
| 1.02 | 0.266 | 0.298 | -0.081 | 0.447 |
| 2.04 | 0.302 | 0.335 | -0.058 | 0.813 |
| 3.06 | 0.376 | 0.403 | -0.027 | 1.252 |
| 4.10 | 0.505 | 0.502 | 0.001 | 1.487 |
| 5.11 | 0.631 | 0.599 | 0.027 | 1.232 |
| 6.12 | 0.696 | 0.660 | 0.057 | 0.798 |
| 7.12 | 0.733 | 0.699 | 0.081 | 0.437 |
| 8.12 | 0.763 | 0.731 | 0.101 | 0.348 |

Hop 34 takes the ion from the site of atom 19 in cell [0 0 0] to that of atom 8. At the highest image its neighbours are Li at 2.42, Br at 3.40, Br at 3.41, Br at 3.54, Fe at 3.58, Br at 3.60 Å.

| Path (Å) | x | y | z | Energy (eV) |
| --- | --- | --- | --- | --- |
| 0.00 | 0.327 | 0.183 | 0.170 | 0.000 |
| 1.22 | 0.346 | 0.202 | 0.178 | 0.090 |
| 2.44 | 0.388 | 0.239 | 0.188 | 0.656 |
| 3.65 | 0.534 | 0.344 | 0.233 | 1.321 |
| 4.86 | 0.626 | 0.459 | 0.280 | 1.701 |
| 5.81 | 0.655 | 0.515 | 0.304 | 0.945 |
| 6.76 | 0.750 | 0.558 | 0.331 | 0.567 |
| 7.71 | 0.833 | 0.613 | 0.364 | 0.421 |
| 8.65 | 0.868 | 0.636 | 0.382 | 0.396 |

Hop 35 takes the ion from the site of atom 17 in cell [0 0 −1] to that of atom 15. At the highest image its neighbours are Li at 2.34, Li at 2.50, Br at 3.45, Sn at 3.52, Br at 3.52, Br at 3.55 Å.

| Path (Å) | x | y | z | Energy (eV) |
| --- | --- | --- | --- | --- |
| 0.00 | 0.235 | 0.275 | -0.102 | 0.350 |
| 0.75 | 0.279 | 0.266 | -0.084 | 0.428 |
| 1.51 | 0.336 | 0.252 | -0.061 | 0.757 |
| 2.29 | 0.404 | 0.237 | -0.038 | 1.204 |
| 3.07 | 0.508 | 0.245 | -0.020 | 1.498 |
| 3.80 | 0.611 | 0.251 | -0.003 | 1.355 |
| 4.54 | 0.703 | 0.238 | 0.009 | 0.976 |
| 5.29 | 0.778 | 0.225 | 0.022 | 0.429 |
| 6.05 | 0.806 | 0.222 | 0.035 | 0.349 |

Hop 36 takes the ion from the site of atom 15 in cell [−1 0 1] to that of atom 14. At the highest image its neighbours are Li at 2.45, Li at 2.45, Br at 3.60, Br at 3.61, Br at 3.68, Br at 3.69 Å.

| Path (Å) | x | y | z | Energy (eV) |
| --- | --- | --- | --- | --- |
| 0.00 | -0.192 | 0.226 | 1.037 | 0.350 |
| 1.13 | -0.162 | 0.257 | 1.034 | 0.419 |
| 2.27 | -0.110 | 0.306 | 1.029 | 0.797 |
| 3.42 | -0.045 | 0.375 | 1.020 | 1.232 |
| 4.58 | 0.001 | 0.501 | 1.000 | 1.595 |
| 5.76 | 0.048 | 0.628 | 0.980 | 1.210 |
| 6.93 | 0.115 | 0.699 | 0.971 | 0.806 |
| 8.09 | 0.164 | 0.745 | 0.966 | 0.421 |
| 9.25 | 0.192 | 0.773 | 0.962 | 0.349 |

Hop 37 takes the ion from the site of atom 11 in cell [0 −1 0] to that of atom 7. At the highest image its neighbours are Fe at 2.34, Li at 3.12, Li at 3.16, Br at 3.46, Br at 3.53, Br at 3.59 Å. The tries that converged had saddles at 0.788, 0.787 and 0.791 eV.

| Path (Å) | x | y | z | Energy (eV) |
| --- | --- | --- | --- | --- |
| 0.00 | 0.573 | -0.210 | 0.556 | 0.077 |
| 1.43 | 0.649 | -0.121 | 0.515 | 0.289 |
| 2.86 | 0.753 | -0.029 | 0.451 | 0.647 |
| 4.30 | 0.800 | 0.026 | 0.378 | 0.787 |
| 5.94 | 0.837 | 0.075 | 0.340 | 0.570 |
| 7.58 | 0.837 | 0.096 | 0.332 | 0.663 |
| 9.23 | 0.843 | 0.108 | 0.311 | 0.265 |
| 10.87 | 0.855 | 0.134 | 0.317 | 0.538 |
| 12.51 | 0.860 | 0.160 | 0.304 | 0.223 |

Hop 38 takes the ion from the site of atom 12 in cell [1 1 0] to that of atom 8. At the highest image its neighbours are Fe at 2.45, Li at 2.50, Fe at 2.90, Br at 3.47, Br at 3.54, Br at 3.61 Å. The tries that converged had saddles at 0.408, 0.411 and 0.419 eV.

| Path (Å) | x | y | z | Energy (eV) |
| --- | --- | --- | --- | --- |
| 0.00 | 1.423 | 1.187 | 0.454 | 0.001 |
| 0.99 | 1.351 | 1.100 | 0.450 | 0.094 |
| 1.97 | 1.236 | 0.984 | 0.450 | 0.311 |
| 2.95 | 1.119 | 0.879 | 0.449 | 0.374 |
| 3.92 | 1.031 | 0.848 | 0.439 | 0.408 |
| 4.82 | 0.998 | 0.814 | 0.433 | 0.373 |
| 5.70 | 0.985 | 0.776 | 0.425 | 0.369 |
| 6.56 | 0.928 | 0.709 | 0.403 | 0.272 |
| 7.40 | 0.877 | 0.646 | 0.383 | 0.222 |

Hop 39 takes the ion from the site of atom 17 in cell [0 0 0] to that of atom 13. At the highest image its neighbours are Br at 2.99, Br at 3.39, Br at 3.39, Br at 3.61, Li at 3.69, Li at 3.82 Å.

| Path (Å) | x | y | z | Energy (eV) |
| --- | --- | --- | --- | --- |
| 0.00 | 0.232 | 0.267 | 0.898 | 0.395 |
| 0.73 | 0.257 | 0.299 | 0.896 | 0.497 |
| 1.46 | 0.321 | 0.372 | 0.881 | 1.387 |
| 2.19 | 0.377 | 0.458 | 0.868 | 1.999 |
| 2.91 | 0.433 | 0.548 | 0.856 | 2.120 |
| 3.60 | 0.509 | 0.631 | 0.861 | 1.908 |
| 4.31 | 0.588 | 0.712 | 0.861 | 0.835 |
| 5.03 | 0.641 | 0.781 | 0.841 | 0.434 |
| 5.74 | 0.675 | 0.824 | 0.829 | 0.348 |

Hop 40 takes the ion from the site of atom 19 in cell [1 0 0] to that of atom 7. At the highest image its neighbours are Li at 2.43, Br at 2.82, Br at 3.48, Br at 3.58, Li at 3.60, Br at 3.71 Å.

| Path (Å) | x | y | z | Energy (eV) |
| --- | --- | --- | --- | --- |
| 0.00 | 1.339 | 0.186 | 0.171 | 0.080 |
| 0.92 | 1.293 | 0.169 | 0.185 | 0.166 |
| 1.85 | 1.205 | 0.158 | 0.204 | 0.494 |
| 2.77 | 1.116 | 0.157 | 0.239 | 1.437 |
| 3.70 | 1.089 | 0.173 | 0.291 | 1.796 |
| 4.76 | 0.961 | 0.143 | 0.291 | 1.521 |
| 5.82 | 0.866 | 0.110 | 0.321 | 1.292 |
| 6.89 | 0.837 | 0.081 | 0.334 | 0.547 |
| 7.95 | 0.846 | 0.117 | 0.331 | 0.393 |

Hop 41 takes the ion from the site of atom 20 in cell [1 0 0] to that of atom 7. At the highest image its neighbours are Br at 2.83, Br at 3.58, Br at 3.75, Br at 3.75, Br at 3.82, Li at 3.85 Å.

| Path (Å) | x | y | z | Energy (eV) |
| --- | --- | --- | --- | --- |
| 0.00 | 1.295 | 0.667 | 0.251 | 0.076 |
| 0.93 | 1.273 | 0.630 | 0.274 | 0.215 |
| 1.86 | 1.226 | 0.588 | 0.297 | 1.489 |
| 2.78 | 1.124 | 0.533 | 0.290 | 1.885 |
| 3.69 | 1.044 | 0.418 | 0.306 | 1.945 |
| 4.92 | 0.959 | 0.268 | 0.299 | 1.750 |
| 6.15 | 0.857 | 0.155 | 0.325 | 1.321 |
| 7.39 | 0.832 | 0.107 | 0.338 | 0.494 |
| 8.63 | 0.854 | 0.123 | 0.332 | 0.341 |

Hop 42 takes the ion from the site of atom 12 in cell [0 0 0] to that of atom 11. At the highest image its neighbours are Fe at 2.46, Fe at 2.47, Br at 3.48, Br at 3.49, Br at 3.77, Br at 3.81 Å. The tries that converged had saddles at 0.868, 0.868 and 0.869 eV.

| Path (Å) | x | y | z | Energy (eV) |
| --- | --- | --- | --- | --- |
| 0.00 | 0.425 | 0.187 | 0.450 | 0.222 |
| 1.29 | 0.430 | 0.229 | 0.458 | 0.370 |
| 2.60 | 0.454 | 0.287 | 0.467 | 0.731 |
| 3.91 | 0.489 | 0.377 | 0.473 | 0.802 |
| 5.21 | 0.510 | 0.510 | 0.505 | 0.868 |
| 6.58 | 0.509 | 0.635 | 0.529 | 0.793 |
| 7.94 | 0.548 | 0.723 | 0.536 | 0.733 |
| 9.31 | 0.571 | 0.772 | 0.543 | 0.388 |
| 10.66 | 0.576 | 0.813 | 0.551 | 0.222 |

Hop 43 takes the ion from the site of atom 20 in cell [0 −1 0] to that of atom 12. At the highest image its neighbours are Fe at 2.36, Li at 2.46, Fe at 3.20, Br at 3.25, Br at 3.34, Br at 3.58 Å.

| Path (Å) | x | y | z | Energy (eV) |
| --- | --- | --- | --- | --- |
| 0.00 | 0.288 | -0.330 | 0.246 | 0.222 |
| 1.27 | 0.299 | -0.290 | 0.264 | 0.291 |
| 2.54 | 0.309 | -0.197 | 0.317 | 0.861 |
| 3.80 | 0.331 | -0.072 | 0.378 | 1.348 |
| 5.37 | 0.410 | 0.062 | 0.415 | 0.852 |
| 6.93 | 0.447 | 0.151 | 0.441 | 0.605 |
| 8.51 | 0.424 | 0.201 | 0.452 | 0.449 |
| 10.09 | 0.429 | 0.193 | 0.457 | 0.412 |
| 11.67 | 0.440 | 0.175 | 0.464 | 0.339 |

Hop 44 takes the ion from the site of atom 10 in cell [1 0 0] to that of atom 8. At the highest image its neighbours are Br at 3.17, Br at 3.17, Br at 3.57, Br at 3.57, Br at 4.02, Br at 4.03 Å.

| Path (Å) | x | y | z | Energy (eV) |
| --- | --- | --- | --- | --- |
| 0.00 | 1.141 | 0.365 | 0.621 | 0.000 |
| 0.92 | 1.135 | 0.342 | 0.598 | 0.154 |
| 1.84 | 1.088 | 0.367 | 0.583 | 1.169 |
| 2.76 | 1.029 | 0.427 | 0.543 | 1.423 |
| 3.66 | 1.000 | 0.500 | 0.500 | 1.476 |
| 4.56 | 0.971 | 0.574 | 0.458 | 1.423 |
| 5.48 | 0.912 | 0.634 | 0.417 | 1.168 |
| 6.40 | 0.865 | 0.659 | 0.402 | 0.155 |
| 7.31 | 0.859 | 0.634 | 0.380 | 0.001 |

Hop 45 takes the ion from the site of atom 11 in cell [1 0 0] to that of atom 8. At the highest image its neighbours are Fe at 2.39, Li at 2.45, Br at 3.50, Br at 3.52, Br at 3.65, Br at 3.81 Å. The tries that converged had saddles at 0.899, 0.895 and 0.898 eV.

| Path (Å) | x | y | z | Energy (eV) |
| --- | --- | --- | --- | --- |
| 0.00 | 1.587 | 0.807 | 0.553 | 0.000 |
| 1.69 | 1.430 | 0.757 | 0.502 | 0.372 |
| 3.38 | 1.238 | 0.731 | 0.436 | 0.706 |
| 5.07 | 1.137 | 0.727 | 0.414 | 0.895 |
| 6.86 | 1.070 | 0.718 | 0.418 | 0.760 |
| 8.66 | 1.091 | 0.788 | 0.450 | 0.645 |
| 10.47 | 0.914 | 0.703 | 0.405 | 0.170 |
| 12.27 | 0.850 | 0.619 | 0.368 | 0.120 |
| 14.06 | 0.854 | 0.623 | 0.372 | 0.221 |

A hop's forward barrier is its saddle less its start, and its backward one the saddle less its end. The last column is the furthest that any other atom ends from where it began, which is large when the hop rearranges its surroundings.

| Hop | Length (Å) | Start (eV) | Saddle (eV) | End (eV) | Forward (eV) | Back (eV) | Steps | Others move (Å) |
| --- | --- | --- | --- | --- | --- | --- | --- | --- |
| 1 | 3.60 | 0.222 | 0.288 | 0.223 | 0.065 | 0.064 | 45 | 0.57 |
| 2 | 3.65 | 0.396 | 0.819 | 0.349 | 0.423 | 0.470 | 66 | 0.58 |
| 3 | 3.65 | 0.350 | 0.726 | 0.350 | 0.376 | 0.376 | 57 | 0.60 |
| 4 | 3.65 | 0.001 | 1.473 | 0.222 | 1.472 | 1.251 | 107 | 1.16 |
| 5 | 3.66 | 0.080 | 0.576 | 0.222 | 0.496 | 0.354 | 191 | 1.54 |
| 6 | 3.66 | 0.223 | 1.246 | 0.395 | 1.023 | 0.850 | 71 | 1.05 |
| 7 | 3.66 | 0.077 | 0.792 | 0.338 | 0.715 | 0.453 | 101 | 1.56 |
| 8 | 3.67 | 0.395 | 0.515 | 0.346 | 0.120 | 0.169 | 47 | 0.54 |
| 9 | 3.67 | 0.001 | 1.551 | 0.340 | 1.550 | 1.211 | 81 | 1.55 |
| 10 | 3.67 | 0.347 | 0.492 | 0.395 | 0.145 | 0.097 | 87 | 0.58 |
| 11 | 3.70 | 0.349 | 0.538 | 0.350 | 0.188 | 0.188 | 57 | 0.58 |
| 12 | 3.71 | 0.398 | 0.612 | 0.349 | 0.213 | 0.262 | 65 | 0.58 |
| 13 | 3.71 | 0.078 | 0.784 | 0.001 | 0.707 | 0.784 | 59 | 2.38 |
| 14 | 3.73 | 0.080 | 2.000 | 0.000 | 1.920 | 2.000 | 110 | 1.52 |
| 15 | 3.76 | 0.001 | 1.127 | 0.349 | 1.127 | 0.779 | 70 | 1.30 |
| 16 | 3.76 | 0.001 | 0.222 | 0.222 | 0.221 | 0.000 | 38 | 0.77 |
| 17 | 3.80 | 0.398 | 0.821 | 0.341 | 0.423 | 0.481 | 341 | 1.47 |
| 18 | 3.84 | 0.076 | 0.728 | 0.223 | 0.652 | 0.505 | 92 | 1.79 |
| 19 | 3.85 | 0.077 | 1.096 | 0.396 | 1.018 | 0.700 | 245 | 1.53 |
| 20 | 3.85 | 0.223 | 0.558 | 0.340 | 0.335 | 0.218 | 120 | 1.51 |
| 21 | 3.87 | 0.077 | 1.125 | 0.348 | 1.048 | 0.777 | 278 | 1.43 |
| 22 | 3.88 | 0.395 | 1.441 | 0.340 | 1.046 | 1.101 | 133 | 1.48 |
| 23 | 3.90 | 0.348 | 2.098 | 0.338 | 1.750 | 1.760 | 80 | 1.53 |
| 24 | 3.90 | 0.350 | 1.303 | 0.350 | 0.953 | 0.952 | 56 | 0.53 |
| 25 | 3.91 | 0.001 | 0.724 | 0.340 | 0.723 | 0.383 | 146 | 1.92 |
| 26 | 3.91 | 0.001 | 1.398 | 0.078 | 1.397 | 1.320 | 107 | 1.50 |
| 27 | 3.92 | 0.350 | 1.736 | 0.348 | 1.386 | 1.388 | 104 | 0.44 |
| 28 | 3.92 | 0.347 | 1.624 | 0.340 | 1.277 | 1.284 | 78 | 1.47 |
| 29 | 3.93 | 0.076 | 1.136 | 0.350 | 1.060 | 0.786 | 64 | 1.46 |
| 30 | 3.93 | 0.350 | 1.568 | 0.339 | 1.218 | 1.229 | 123 | 1.49 |
| 31 | 3.94 | 0.395 | 1.446 | 0.348 | 1.050 | 1.098 | 62 | 0.59 |
| 32 | 3.99 | 0.347 | 0.837 | 0.339 | 0.489 | 0.498 | 240 | 1.45 |
| 33 | 4.01 | 0.346 | 1.487 | 0.348 | 1.140 | 1.139 | 99 | 0.40 |
| 34 | 4.03 | 0.000 | 1.701 | 0.396 | 1.701 | 1.306 | 184 | 1.28 |
| 35 | 4.04 | 0.350 | 1.498 | 0.349 | 1.148 | 1.149 | 69 | 0.57 |
| 36 | 4.06 | 0.350 | 1.595 | 0.349 | 1.245 | 1.245 | 116 | 0.44 |
| 37 | 4.07 | 0.077 | 0.787 | 0.223 | 0.711 | 0.564 | 214 | 2.09 |
| 38 | 4.11 | 0.001 | 0.408 | 0.222 | 0.407 | 0.186 | 66 | 1.26 |
| 39 | 4.14 | 0.395 | 2.120 | 0.348 | 1.725 | 1.772 | 45 | 0.39 |
| 40 | 4.15 | 0.080 | 1.796 | 0.393 | 1.716 | 1.403 | 82 | 1.43 |
| 41 | 4.17 | 0.076 | 1.945 | 0.341 | 1.868 | 1.604 | 84 | 1.46 |
| 42 | 4.22 | 0.222 | 0.868 | 0.222 | 0.646 | 0.646 | 154 | 0.92 |
| 43 | 4.29 | 0.222 | 1.348 | 0.339 | 1.126 | 1.009 | 107 | 1.86 |
| 44 | 4.30 | 0.000 | 1.476 | 0.001 | 1.476 | 1.474 | 75 | 1.25 |
| 45 | 4.43 | 0.000 | 0.895 | 0.221 | 0.895 | 0.674 | 177 | 1.30 |

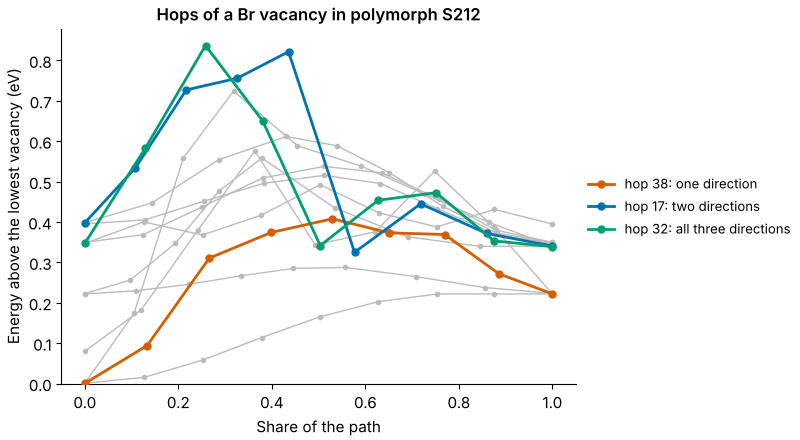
The energy along the ten lowest hops of a Br vacancy in polymorph S212, and 2 more that open a way across, with a point for each image of the band. The coloured ones are those that first open a way across the crystal.

The ends also give a vacancy's energy on each kind of site. Where the lowest and highest differ, the vacancy can relax in more than one way.

| Atoms | Lowest end (eV) | Highest end (eV) |
| --- | --- | --- |
| 8 and 10 | 0.000 | 0.001 |
| 7 and 9 | 0.076 | 0.080 |
| 11 and 12 | 0.221 | 0.223 |
| 18 and 20 | 0.338 | 0.341 |
| 16 and 17 | 0.346 | 0.350 |
| 14 and 15 | 0.348 | 0.350 |
| 13 and 19 | 0.393 | 0.398 |

An easy hop may only rattle a vacancy between two sites. So the hops and their copies under the symmetry were added in order of their saddles, until they joined a site to its own image in another cell. That saddle, measured from the lowest vacancy, is the barrier to crossing the crystal.

| Crosses | Barrier (eV) | Set by hop |
| --- | --- | --- |
| along [1 0 0] | 0.408 | 38 |
| within the (0 1 −2) planes | 0.821 | 17 |
| in all three directions | 0.837 | 32 |

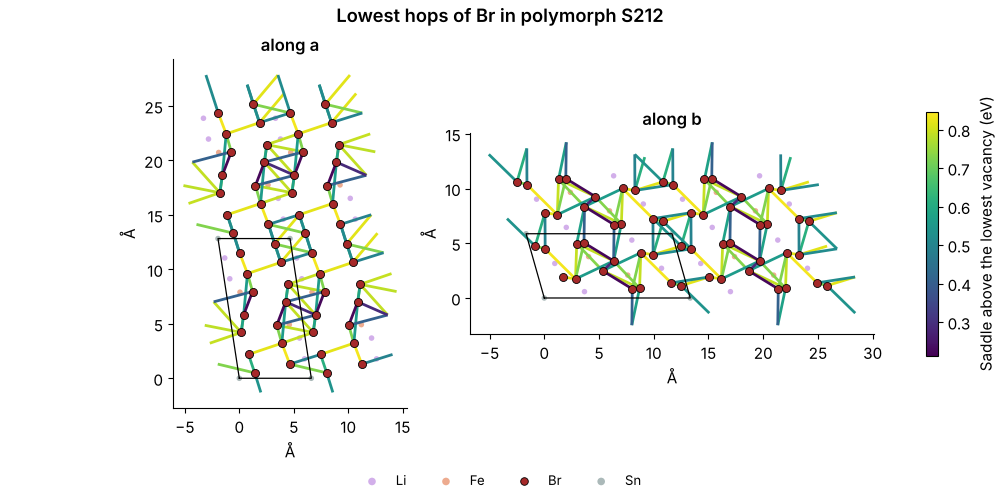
The Br sites of polymorph S212 (outlined) and the hops between them whose saddles lie at most 0.84 eV above the lowest vacancy, drawn as straight lines and coloured by that height. They cross the crystal in all three directions. The black outline is the smallest cell (a, b, c = 6.76, 7.33, 13.34 Å; α, β, γ = 92°, 103°, 116°), whose axes needn't be the conventional cell's. Hops that overlap in projection may lie at different depths.

A vacancy's strain and charge reach its images, so the limiting hops were found again in 3×3×2 cells (378 sites, 17.6 Å wide). The largest of the changes in a hop's forward barrier, its backward barrier and its saddle's height above the band's lowest point is taken as the error, or 0.01 eV if it's less.

| Hop | The band's energies in the larger box (eV) | Forward and back there (eV) | In the first box (eV) |
| --- | --- | --- | --- |
| 17 | 0.000, 0.079, 0.258, 0.348, 0.371, 0.432, 0.206, -0.041, 0.355 | 0.432, 0.077 | 0.423, 0.481 |
| 32 | 0.000, 0.208, 0.411, 0.088, -0.083, 0.137, 0.016, -0.001, 0.399 | 0.411, 0.012 | 0.489, 0.498 |
| 38 | 0.000, 0.083, 0.297, 0.372, 0.409, 0.369, 0.369, 0.259, 0.207 | 0.409, 0.202 | 0.407, 0.186 |

In hops 17 and 32 the difference between the ends, or the band's dip below its start, changes by over 0.1 eV, so the vacancy relaxed differently in the larger box.

A Br vacancy crosses the crystal along [1 0 0] over 0.41 ± 0.02 eV, within the (0 1 −2) planes over 0.82 ± 0.40 eV and in all three directions over 0.84 ± 0.49 eV. The error is the change in the limiting hop's own barrier in a larger box,
  though a way in more directions may need an earlier row's hop too, and share its error. It leaves out any change in that hop's height above the lowest vacancy, and the potential's own error.

With no vacancies put in, no diffusion of Br through the framework was resolved in 40 ps at up to 550 K.

### Diffusion of Li with vacancies

A perfect crystal this small has no vacancies, so 1 of its 48 Li ions was taken out, at random, and the cell was given a charge of -1. That stands for a doped sample whose dopants don't trap the vacancies. Each run had the lattice of the perfect crystal at its temperature, settled for 10 ps and was followed for 120 ps. D is a sixth of the slope of the mean squared displacement, between a tenth and four tenths of the run, with an error from resampling the ions. A hop is a move of over 1.8 Å in 2 ps. A run counts if under a tenth of the other atoms ended over 2 Å from where they began, and either D is over three times its error with ten ions beyond 2 Å, or over twice its error with five beyond 6 Å.

| Time (ps) | 400 K (Å²) | 430 K (Å²) | 470 K (Å²) | 510 K (Å²) | 550 K (Å²) |
| --- | --- | --- | --- | --- | --- |
| 0.1 | 0.402 | 0.441 | 0.485 | 0.539 | 0.599 |
| 0.2 | 0.426 | 0.479 | 0.560 | 0.663 | 0.811 |
| 0.3 | 0.509 | 0.567 | 0.670 | 0.806 | 1.012 |
| 0.6 | 0.560 | 0.639 | 0.799 | 1.004 | 1.380 |
| 1.1 | 0.607 | 0.697 | 0.887 | 1.150 | 1.717 |
| 2.0 | 0.614 | 0.730 | 0.961 | 1.281 | 2.143 |
| 3.6 | 0.616 | 0.747 | 1.019 | 1.409 | 2.718 |
| 6.6 | 0.683 | 0.817 | 1.097 | 1.702 | 3.621 |
| 12.0 | 0.725 | 0.844 | 1.147 | 1.996 | 5.138 |
| 18.0 | 0.901 | 0.784 | 1.164 | 2.410 | 7.028 |
| 24.0 | 0.928 | 0.829 | 1.222 | 2.634 | 8.737 |
| 30.0 | 1.113 | 0.828 | 1.289 | 2.913 | 10.468 |
| 36.0 | 1.204 | 0.875 | 1.369 | 3.084 | 12.064 |
| 42.0 | 1.231 | 0.971 | 1.362 | 3.169 | 13.436 |
| 48.0 | 1.430 | 0.925 | 1.394 | 3.256 | 15.007 |

The Nernst–Einstein conductivity is σ = n q² D / kT, which takes the ions to move independently. The second conductivity uses the displacement of all the ions together over 5 ps, which includes their correlations but is noisier, and counts hops that are later undone. Where under two ions went beyond 6 Å, the motion may be only local, and both are upper limits.

| T (K) | Hops | Ions beyond 2 Å | Beyond 6 Å | Other atoms moved (%) | D (cm²/s) | Principal values of D (cm²/s) | σ, independent (S/cm) | σ, together (S/cm) |
| --- | --- | --- | --- | --- | --- | --- | --- | --- |
| 400 | 24 | 2 | 1 | 0 | not resolved |  |  |  |
| 430 | 29 | 2 | 0 | 0 | not resolved |  |  |  |
| 470 | 64 | 6 | 0 | 0 | not resolved |  |  |  |
| 510 | 107 | 9 | 2 | 0 | not resolved |  |  |  |
| 550 | 260 | 24 | 13 | 0 | 4.54e-6 ± 1.09e-6 | 6.91e-6, 3.90e-6, 2.80e-6 | 9.47e-2 | 1.63e-1 ± 2.32e-2 |

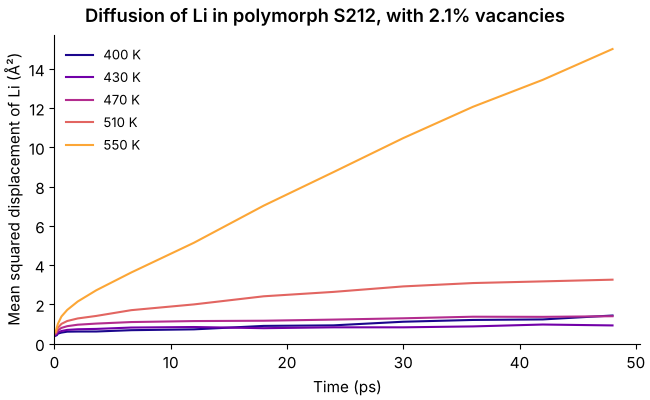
The mean squared displacement of Li in polymorph S212 with 2.1% of its sites empty.

At 550 K the slope is 0.2723 Å²/ps, so D = 0.2723/6 Å²/ps = 4.54 × 10⁻⁶ cm²/s. There n = 47/7612 Å³ = 6.17 × 10²¹ cm⁻³, q = e and kT = 0.0474 eV. So σ = 6.17 × 10²¹ × 1.602 × 10⁻¹⁹ × 4.54 × 10⁻⁶ / 0.0474 = 9.47 × 10⁻² S/cm.

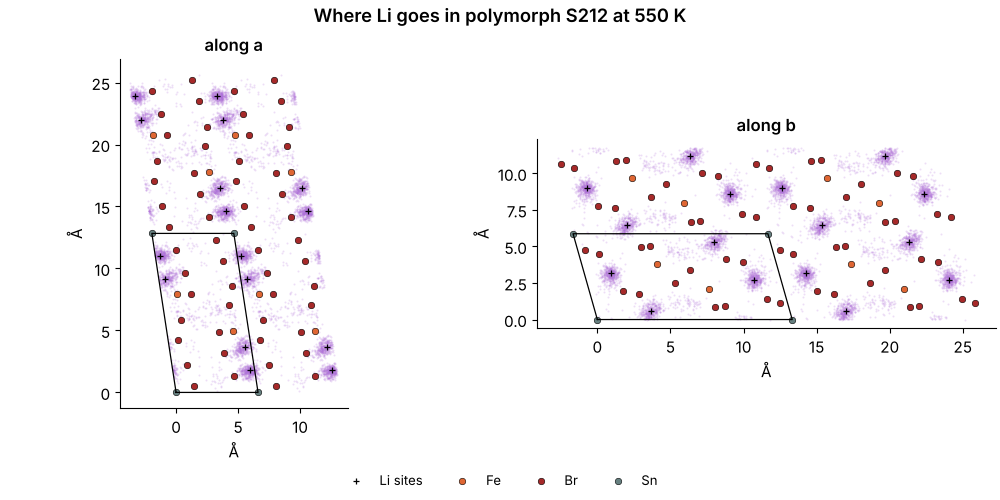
The positions that Li took in polymorph S212 at 550 K (small dots), from 40 frames folded into one cell and repeated. Crosses are its sites at rest, and circles the other atoms.

With 1 vacancy on 48 Li sites (2.1%), Li has a D of 4.5 × 10⁻⁶ cm²/s at 550 K, which by Nernst and Einstein is a conductivity of 9.5 × 10⁻² S/cm. Under three of the runs that count showed ions travelling beyond 6 Å, which is too few for an activation energy. The number of vacancies was chosen and not calculated, and an undoped crystal would usually have far fewer and conduct less.

Further known sources of error: an incomplete relaxation.

